# Simulated properties of NaLi6Cr8CuO28, polymorph S64 (part 1 of 4)

The nominal charges in NaLi6Cr8CuO28 are Na +1, Li +1, Cr +6, Cu +1 and O -2. A structure search gave the polymorphs and their orderings their names. “The learned potential” is the interatomic potential of that search. PET-MAD and PET-OMat are open learned potentials, and are named wherever they're used. These logs supplement a report on the compound, whose other calculations supply the inputs that aren't derived here.

S64, an ordered state, as relaxed in r²SCAN+rVV10 with no U, in fractional coordinates:
P1; a 7.359, b 8.282, c 10.098, α 113.7, β 91.2, γ 90.5
Na 0.476 0.805 0.992
Li 0.315 0.588 0.529
Li 0.052 0.684 0.015
Li 0.194 0.908 0.478
Li 0.946 0.314 0.981
Li 0.568 0.189 0.019
Li 0.693 0.418 0.481
Cr 0.102 0.885 0.793
Cr 0.834 0.666 0.288
Cr 0.662 0.841 0.703
Cr 0.405 0.616 0.213
Cr 0.615 0.368 0.784
Cr 0.347 0.166 0.299
Cr 0.163 0.341 0.709
Cr 0.915 0.120 0.206
Cu 0.820 0.073 0.510
O 0.640 0.575 0.874
O 0.193 0.791 0.889
O 0.214 0.840 0.646
O 0.327 0.033 0.377
O 0.386 0.305 0.754
O 0.942 0.850 0.389
O 0.935 0.561 0.137
O 0.561 0.952 0.852
O 0.561 0.653 0.616
O 0.132 0.216 0.249
O 0.165 0.460 0.618
O 0.302 0.658 0.363
O 0.289 0.688 0.111
O 0.924 0.911 0.115
O 0.092 0.093 0.885
O 0.707 0.268 0.877
O 0.715 0.311 0.629
O 0.813 0.544 0.377
O 0.882 0.796 0.744
O 0.444 0.349 0.407
O 0.464 0.078 0.154
O 0.054 0.438 0.857
O 0.068 0.150 0.612
O 0.617 0.726 0.247
O 0.673 0.952 0.602
O 0.808 0.162 0.357
O 0.812 0.211 0.111
O 0.437 0.409 0.128
Na has 5 O at 2.19–2.31 Å; Li has 5 O at 1.96–2.17 Å; Cr has 4 O at 1.59–1.77 Å; Cu has 5 O at 1.95–2.04 Å.
By those neighbours, no two Na share an anion; the Li polyhedra share edges with one another and form isolated groups; the Cr polyhedra share corners with one another and form isolated groups; no two Cu share an anion. All the bonds between cations and anions together form a three-dimensional network.

A calculation below may use another cell or other axes, or relax the structure again.

## Charges and bonding of NaLi6Cr8CuO28 in polymorph S64

It is one ordered structure, in space group P1.

Bader's analysis divides space at the surfaces across which the electron density has no gradient, so that each nucleus has a basin. The basins were found in the density of all electrons, rebuilt from the projector-augmented waves, with the weights of Yu and Trinkle in critic2. The smooth valence density was then added up in them, since a grid can't resolve the cusps at the nuclei.

The cell has 44 atoms, and these vectors in Å, which fix the axes x, y and z and all fractional coordinates: a₁ = (7.3586, -0.0210, -0.0393); a₂ = (-0.0433, 8.2821, 0.0016); a₃ = (-0.1766, -4.0647, 9.2419). The density is that of r²SCAN+rVV10 in VASP at 600 eV, on a 3×3×2 mesh of k-points, and is tabulated on a grid of 128×144×180 points.

```
       N       E                     dE             d eps       ncg     rms          rms(c)
DAV:   1    -0.438326359071E+03   -0.43833E+03   -0.44432E+01  7368   0.653E+01    0.749E+01
DAV:   2    -0.647878274364E+03   -0.20955E+03   -0.55918E+02  7536   0.308E+02    0.572E+02
DAV:   3    -0.645900463063E+03    0.19778E+01   -0.32100E+02  7768   0.100E+02    0.402E+02
DAV:   4    -0.505808305440E+03    0.14009E+03   -0.27430E+02  7416   0.125E+02    0.176E+02
DAV:   5    -0.460496869309E+03    0.45311E+02   -0.19323E+02  7024   0.142E+02    0.957E+01
DAV:   6    -0.435677344040E+03    0.24820E+02   -0.31418E+01  7552   0.510E+01    0.403E+01
DAV:   7    -0.429580319367E+03    0.60970E+01   -0.82434E+00  7456   0.260E+01    0.251E+01
DAV:   8    -0.426082218532E+03    0.34981E+01   -0.22981E+00  7432   0.126E+01    0.182E+01
DAV:   9    -0.423024958435E+03    0.30573E+01   -0.15296E+00  7464   0.118E+01    0.140E+01
DAV:  10    -0.420893623463E+03    0.21313E+01   -0.11191E+00  7664   0.831E+00    0.115E+01
DAV:  11    -0.418860142612E+03    0.20335E+01   -0.10333E+00  7352   0.131E+01    0.944E+00
DAV:  12    -0.418083944182E+03    0.77620E+00   -0.85760E-01  7336   0.961E+00    0.901E+00
DAV:  13    -0.417720651758E+03    0.36329E+00   -0.53940E-01  7424   0.710E+00    0.773E+00
DAV:  14    -0.417304448348E+03    0.41620E+00   -0.17858E-01  7656   0.532E+00    0.591E+00
DAV:  15    -0.416807280969E+03    0.49717E+00   -0.42891E-01  6960   0.978E+00    0.438E+00
DAV:  16    -0.416845221429E+03   -0.37940E-01   -0.38340E-01  7736   0.308E+00    0.376E+00
DAV:  17    -0.416808446123E+03    0.36775E-01   -0.57893E-02  7512   0.196E+00    0.386E+00
DAV:  18    -0.416989890466E+03   -0.18144E+00   -0.24389E-01  6440   0.476E+00    0.402E+00
DAV:  19    -0.416759594414E+03    0.23030E+00   -0.19740E-01  7200   0.776E+00    0.181E+00
DAV:  20    -0.416763887981E+03   -0.42936E-02   -0.12051E-01  7920   0.171E+00    0.173E+00
DAV:  21    -0.416765171649E+03   -0.12837E-02   -0.14326E-02  7096   0.101E+00    0.165E+00
DAV:  22    -0.416764226062E+03    0.94559E-03   -0.10856E-03  6920   0.292E-01    0.168E+00
DAV:  23    -0.416762698398E+03    0.15277E-02   -0.30075E-03  7336   0.627E-01    0.149E+00
DAV:  24    -0.416763796880E+03   -0.10985E-02   -0.43531E-03  7488   0.595E-01    0.131E+00
DAV:  25    -0.416763322282E+03    0.47460E-03   -0.14051E-03  6976   0.412E-01    0.117E+00
DAV:  26    -0.416763309696E+03    0.12586E-04   -0.11793E-03  7288   0.302E-01    0.940E-01
DAV:  27    -0.416763131872E+03    0.17782E-03   -0.42228E-04  6632   0.148E-01    0.809E-01
DAV:  28    -0.416762863476E+03    0.26840E-03   -0.35597E-05  3152   0.879E-02    0.745E-01
DAV:  29    -0.416762523254E+03    0.34022E-03   -0.18257E-03  6624   0.340E-01    0.650E-01
DAV:  30    -0.416762425901E+03    0.97353E-04   -0.42511E-04  6440   0.149E-01    0.508E-01
DAV:  31    -0.416762313757E+03    0.11214E-03   -0.67752E-05  2880   0.906E-02    0.441E-01
DAV:  32    -0.416762236210E+03    0.77547E-04   -0.82707E-05  3584   0.744E-02    0.324E-01
DAV:  33    -0.416762180038E+03    0.56173E-04   -0.57704E-05  3120   0.947E-02    0.215E-01
DAV:  34    -0.416762150517E+03    0.29521E-04   -0.21459E-04  5416   0.987E-02    0.166E-01
DAV:  35    -0.416762140722E+03    0.97949E-05   -0.86902E-05  3736   0.633E-02
   1 F= -.41676214E+03 E0= -.41676214E+03  d E =-.184534E-11
```

This is critic2's table, with the atoms in order of atomic number. Volumes are in bohr³, each of 0.14818 Å³. The last column has the valence electrons in each basin, and the columns cp, ncp and mult, which label the sites, aren't used. Nor are Pop and Lap, the sums of the whole density and its Laplacian, which the cusps spoil.

```
* Integrated atomic properties
# Integrable properties 1 to 4
# Id   cp   ncp   Name  Z   mult     Volume            Pop             Lap          electrons
  1    1    1      Li   3   --   2.15667731E+01  2.08889968E+00 -2.71375151E-03  2.08921290E+00
  2    2    2      Li   3   --   2.18383062E+01  2.08630782E+00  1.03937207E-01  2.08678400E+00
  3    3    3      Li   3   --   2.19821828E+01  2.08776212E+00 -2.34503741E-01  2.08745404E+00
  4    4    4      Li   3   --   2.20744420E+01  2.08690324E+00  2.49133534E-01  2.08696022E+00
  5    5    5      Li   3   --   2.17805509E+01  2.08754785E+00 -2.28291424E-01  2.08777035E+00
  6    6    6      Li   3   --   2.23862192E+01  2.08623203E+00  5.66100976E-01  2.08644179E+00
  7    7    7      O    8   --   1.20592970E+02  8.80184763E+00 -1.02439717E-01  6.80289035E+00
  8    8    8      O    8   --   1.09356122E+02  8.86599623E+00 -4.98206496E-01  6.86403382E+00
  9    9    9      O    8   --   1.14505197E+02  8.90424507E+00  2.71248692E-01  6.91315519E+00
  10   10   10     O    8   --   1.21318306E+02  8.87730414E+00 -6.75157759E-01  6.83396834E+00
  11   11   11     O    8   --   1.18804578E+02  8.97103225E+00  2.05946278E-01  6.97838129E+00
  12   12   12     O    8   --   9.77862641E+01  8.90408580E+00  3.34025866E-01  6.92083391E+00
  13   13   13     O    8   --   1.13472089E+02  8.89651441E+00  1.70537505E-01  6.89767273E+00
  14   14   14     O    8   --   1.13044934E+02  8.89753049E+00  4.09942770E-01  6.88171323E+00
  15   15   15     O    8   --   1.07161395E+02  8.95680782E+00 -9.40164044E-02  6.89778986E+00
  16   16   16     O    8   --   1.15505522E+02  9.01698551E+00 -5.92264816E-02  6.96249669E+00
  17   17   17     O    8   --   1.24439804E+02  8.84450190E+00 -1.45800781E+00  6.82252594E+00
  18   18   18     O    8   --   1.16965372E+02  8.89978911E+00  1.40848555E-01  6.91549209E+00
  19   19   19     O    8   --   1.08299769E+02  8.99504257E+00  2.35644453E-01  6.87267600E+00
  20   20   20     O    8   --   1.21398003E+02  8.82878902E+00 -5.14734431E-01  6.83611983E+00
  21   21   21     O    8   --   1.24277905E+02  8.81933466E+00 -6.03942725E-01  6.83116830E+00
  22   22   22     O    8   --   1.02733529E+02  8.86729706E+00  1.07926278E-01  6.88632760E+00
  23   23   23     O    8   --   1.02530249E+02  8.89942389E+00 -4.06864660E-01  6.91737421E+00
  24   24   24     O    8   --   1.24621796E+02  8.82849415E+00 -3.90591170E+00  6.83160610E+00
  25   25   25     O    8   --   1.13571113E+02  8.97365087E+00  3.93462905E-01  6.96293946E+00
  26   26   26     O    8   --   1.04257270E+02  8.90695161E+00 -3.71088039E-01  6.88807811E+00
  27   27   27     O    8   --   1.11237573E+02  8.86114764E+00 -5.20967168E-01  6.87823779E+00
  28   28   28     O    8   --   1.10624603E+02  8.91804542E+00  4.76883431E-01  6.89935510E+00
  29   29   29     O    8   --   9.75541057E+01  8.87553273E+00  4.62643489E-02  6.88887751E+00
  30   30   30     O    8   --   1.09629869E+02  8.96982530E+00  2.74720828E-02  6.97500801E+00
  31   31   31     O    8   --   1.09192250E+02  8.88200422E+00 -8.82101381E-01  6.85471876E+00
  32   32   32     O    8   --   1.02587843E+02  8.88733849E+00  2.11256272E+00  6.90522417E+00
  33   33   33     O    8   --   1.04377361E+02  8.90021465E+00 -1.06979678E-01  6.88090629E+00
  34   34   34     O    8   --   1.24237482E+02  8.89495818E+00  3.87157700E-01  6.83054429E+00
  35   35   35     Na   11  --   5.61346339E+01  1.01279856E+01 -1.38572204E-01  6.11569129E+00
  36   36   36     Cr   24  --   4.93191921E+01  2.14992389E+01 -4.62572782E-02  1.18259359E+01
  37   37   37     Cr   24  --   5.00955413E+01  2.22052120E+01  4.05643468E+00  1.18479255E+01
  38   38   38     Cr   24  --   4.95464849E+01  2.14991993E+01  9.92583028E-01  1.18368682E+01
  39   39   39     Cr   24  --   4.97459552E+01  2.14673758E+01  1.20338722E-01  1.18329902E+01
  40   40   40     Cr   24  --   4.93977326E+01  2.23066641E+01 -4.05393507E-01  1.18347020E+01
  41   41   41     Cr   24  --   4.94381431E+01  2.14531202E+01  3.31528917E-01  1.18248159E+01
  42   42   42     Cr   24  --   4.98560328E+01  2.19947966E+01  1.84912644E+00  1.18325321E+01
  43   43   43     Cr   24  --   4.97132051E+01  2.27100579E+01  3.52131420E-01  1.18376279E+01
  44   44   44     Cu   29  --   7.18315553E+01  2.75140914E+01 -2.68586215E+00  9.85617435E+00
------------------------------------------------------------------------------------------------
  Sum                            3.80079023E+03  4.74446085E+02 -1.24282806E-11  3.16000002E+02
```

critic2 took 14.9 s, reading the grids included, with 16 threads (AMD EPYC).

The basins hold 316.000 of the cell's 316 valence electrons, and fill 563.22 of its 563.22 Å³. An atom's charge is the valence count that the calculation gives it, less the electrons N in its basin. Its radius is that of a sphere of the basin's volume.

| Site | Atoms | Fractional position | Valence | N | Charge (e) | Volume (Å³) | Radius (Å) |
| --- | --- | --- | --- | --- | --- | --- | --- |
| Na | 1 | 0.476 0.805 0.992 | 7 | 6.116 | +0.884 | 8.32 | 1.26 |
| Li1 | 1 | 0.315 0.588 0.529 | 3 | 2.089 | +0.911 | 3.20 | 0.91 |
| Li2 | 1 | 0.052 0.684 0.015 | 3 | 2.087 | +0.913 | 3.24 | 0.92 |
| Li3 | 1 | 0.194 0.908 0.478 | 3 | 2.087 | +0.913 | 3.26 | 0.92 |
| Li4 | 1 | 0.946 0.314 0.981 | 3 | 2.087 | +0.913 | 3.27 | 0.92 |
| Li5 | 1 | 0.568 0.189 0.019 | 3 | 2.088 | +0.912 | 3.23 | 0.92 |
| Li6 | 1 | 0.693 0.418 0.481 | 3 | 2.086 | +0.914 | 3.32 | 0.93 |
| Cr1 | 1 | 0.102 0.885 0.793 | 14 | 11.826 | +2.174 | 7.31 | 1.20 |
| Cr2 | 1 | 0.834 0.666 0.288 | 14 | 11.848 | +2.152 | 7.42 | 1.21 |
| Cr3 | 1 | 0.662 0.841 0.703 | 14 | 11.837 | +2.163 | 7.34 | 1.21 |
| Cr4 | 1 | 0.405 0.616 0.213 | 14 | 11.833 | +2.167 | 7.37 | 1.21 |
| Cr5 | 1 | 0.615 0.368 0.784 | 14 | 11.835 | +2.165 | 7.32 | 1.20 |
| Cr6 | 1 | 0.347 0.166 0.299 | 14 | 11.825 | +2.175 | 7.33 | 1.20 |
| Cr7 | 1 | 0.163 0.341 0.709 | 14 | 11.832 | +2.168 | 7.39 | 1.21 |
| Cr8 | 1 | 0.915 0.120 0.206 | 14 | 11.838 | +2.162 | 7.37 | 1.21 |
| Cu | 1 | 0.820 0.073 0.510 | 11 | 9.856 | +1.144 | 10.64 | 1.36 |
| O1 | 1 | 0.640 0.575 0.874 | 6 | 6.803 | -0.803 | 17.87 | 1.62 |
| O2 | 1 | 0.193 0.791 0.889 | 6 | 6.864 | -0.864 | 16.20 | 1.57 |
| O3 | 1 | 0.214 0.840 0.646 | 6 | 6.913 | -0.913 | 16.97 | 1.59 |
| O4 | 1 | 0.327 0.033 0.377 | 6 | 6.834 | -0.834 | 17.98 | 1.63 |
| O5 | 1 | 0.386 0.305 0.754 | 6 | 6.978 | -0.978 | 17.61 | 1.61 |
| O6 | 1 | 0.942 0.850 0.389 | 6 | 6.921 | -0.921 | 14.49 | 1.51 |
| O7 | 1 | 0.935 0.561 0.137 | 6 | 6.898 | -0.898 | 16.81 | 1.59 |
| O8 | 1 | 0.561 0.952 0.852 | 6 | 6.882 | -0.882 | 16.75 | 1.59 |
| O9 | 1 | 0.561 0.653 0.616 | 6 | 6.898 | -0.898 | 15.88 | 1.56 |
| O10 | 1 | 0.132 0.216 0.249 | 6 | 6.963 | -0.963 | 17.12 | 1.60 |
| O11 | 1 | 0.165 0.460 0.618 | 6 | 6.822 | -0.822 | 18.44 | 1.64 |
| O12 | 1 | 0.302 0.658 0.363 | 6 | 6.915 | -0.915 | 17.33 | 1.61 |
| O13 | 1 | 0.289 0.688 0.111 | 6 | 6.873 | -0.873 | 16.05 | 1.56 |
| O14 | 1 | 0.924 0.911 0.115 | 6 | 6.836 | -0.836 | 17.99 | 1.63 |
| O15 | 1 | 0.092 0.093 0.885 | 6 | 6.831 | -0.831 | 18.42 | 1.64 |
| O16 | 1 | 0.707 0.268 0.877 | 6 | 6.886 | -0.886 | 15.22 | 1.54 |
| O17 | 1 | 0.715 0.311 0.629 | 6 | 6.917 | -0.917 | 15.19 | 1.54 |
| O18 | 1 | 0.813 0.544 0.377 | 6 | 6.832 | -0.832 | 18.47 | 1.64 |
| O19 | 1 | 0.882 0.796 0.744 | 6 | 6.963 | -0.963 | 16.83 | 1.59 |
| O20 | 1 | 0.444 0.349 0.407 | 6 | 6.888 | -0.888 | 15.45 | 1.55 |
| O21 | 1 | 0.464 0.078 0.154 | 6 | 6.878 | -0.878 | 16.48 | 1.58 |
| O22 | 1 | 0.054 0.438 0.857 | 6 | 6.899 | -0.899 | 16.39 | 1.58 |
| O23 | 1 | 0.068 0.150 0.612 | 6 | 6.889 | -0.889 | 14.46 | 1.51 |
| O24 | 1 | 0.617 0.726 0.247 | 6 | 6.975 | -0.975 | 16.25 | 1.57 |
| O25 | 1 | 0.673 0.952 0.602 | 6 | 6.855 | -0.855 | 16.18 | 1.57 |
| O26 | 1 | 0.808 0.162 0.357 | 6 | 6.905 | -0.905 | 15.20 | 1.54 |
| O27 | 1 | 0.812 0.211 0.111 | 6 | 6.881 | -0.881 | 15.47 | 1.55 |
| O28 | 1 | 0.437 0.409 0.128 | 6 | 6.830 | -0.830 | 18.41 | 1.64 |

For an error bar the charges were found again in r²SCAN with lighter settings: 500 eV, a 2×2×2 mesh, a grid of 108×120×144 points and no rVV10.

```
* Integrated atomic properties
# Integrable properties 1 to 4
# Id   cp   ncp   Name  Z   mult     Volume            Pop             Lap          electrons
  1    1    1      Li   3   --   2.16411387E+01  2.08936342E+00  2.19525535E-01  2.08933838E+00
  2    2    2      Li   3   --   2.19443758E+01  2.08702065E+00  2.75378551E-01  2.08702586E+00
  3    3    3      Li   3   --   2.20278742E+01  2.08990521E+00 -1.73723628E+00  2.08759830E+00
  4    4    4      Li   3   --   2.21880055E+01  2.08679180E+00 -5.97193954E-03  2.08725822E+00
  5    5    5      Li   3   --   2.18853111E+01  2.08741563E+00  4.48963691E-02  2.08783611E+00
  6    6    6      Li   3   --   2.24488736E+01  2.08713174E+00 -1.37106063E-01  2.08672009E+00
  7    7    7      O    8   --   1.20445612E+02  8.91151056E+00  4.16386107E-01  6.79751175E+00
  8    8    8      O    8   --   1.09106874E+02  8.92919005E+00 -7.50806952E-01  6.85872321E+00
  9    9    9      O    8   --   1.14270712E+02  9.02238615E+00  3.25192523E+00  6.90819344E+00
  10   10   10     O    8   --   1.21244925E+02  8.82481765E+00  7.68225172E-01  6.82923493E+00
  11   11   11     O    8   --   1.19030495E+02  8.94549877E+00 -5.46329468E-01  6.97213152E+00
  12   12   12     O    8   --   9.79277780E+01  9.01086572E+00  7.17771652E-02  6.91629448E+00
  13   13   13     O    8   --   1.13339781E+02  8.88923568E+00 -1.90870217E-01  6.89237318E+00
  14   14   14     O    8   --   1.12697123E+02  8.82959220E+00 -1.69561557E-01  6.87714848E+00
  15   15   15     O    8   --   1.07149267E+02  8.85189399E+00 -3.60392277E-01  6.89321145E+00
  16   16   16     O    8   --   1.15728074E+02  9.01924759E+00 -8.07346719E-02  6.95648050E+00
  17   17   17     O    8   --   1.24264662E+02  8.86900719E+00 -2.28770853E+00  6.81729741E+00
  18   18   18     O    8   --   1.16623112E+02  8.88942038E+00  1.44763112E-01  6.91012856E+00
  19   19   19     O    8   --   1.08280312E+02  8.85322583E+00  6.14951388E-01  6.86820047E+00
  20   20   20     O    8   --   1.21163777E+02  8.80079524E+00 -2.20852193E-01  6.83071377E+00
  21   21   21     O    8   --   1.24176984E+02  8.82338440E+00  1.42330229E+00  6.82569507E+00
  22   22   22     O    8   --   1.02426002E+02  8.87277936E+00  1.32511685E-01  6.88075833E+00
  23   23   23     O    8   --   1.02361173E+02  8.88774931E+00  1.68151414E-01  6.91287631E+00
  24   24   24     O    8   --   1.24502527E+02  8.84478505E+00 -8.61639623E-01  6.82659191E+00
  25   25   25     O    8   --   1.13740347E+02  8.93101970E+00 -5.77482639E-02  6.95684301E+00
  26   26   26     O    8   --   1.04125461E+02  8.89987099E+00  1.26282615E-01  6.88280642E+00
  27   27   27     O    8   --   1.11000136E+02  8.88552672E+00  5.72652876E-01  6.87342368E+00
  28   28   28     O    8   --   1.10551828E+02  8.86531324E+00 -5.29429742E-01  6.89483371E+00
  29   29   29     O    8   --   9.75462410E+01  8.90960607E+00 -1.79043991E+00  6.88395588E+00
  30   30   30     O    8   --   1.09808083E+02  8.92807840E+00 -5.30761112E-02  6.96924915E+00
  31   31   31     O    8   --   1.09057247E+02  8.81264424E+00  5.40891485E-01  6.84976395E+00
  32   32   32     O    8   --   1.02132326E+02  8.86656714E+00  5.33330255E-01  6.89910410E+00
  33   33   33     O    8   --   1.04156361E+02  8.88524924E+00 -9.84320728E-02  6.87574661E+00
  34   34   34     O    8   --   1.23976360E+02  8.81697345E+00 -1.21908896E+00  6.82538416E+00
  35   35   35     Na   11  --   5.62733065E+01  1.00089803E+01 -2.21772632E-01  6.11602504E+00
  36   36   36     Cr   24  --   4.96831289E+01  2.52241587E+01  1.39121339E+00  1.18441004E+01
  37   37   37     Cr   24  --   5.04048236E+01  2.15187647E+01  5.04768582E-01  1.18656709E+01
  38   38   38     Cr   24  --   4.98426927E+01  2.13338977E+01 -4.24554693E-01  1.18547638E+01
  39   39   39     Cr   24  --   5.00902762E+01  2.17836698E+01  4.28052527E-01  1.18511199E+01
  40   40   40     Cr   24  --   4.97389178E+01  2.15229175E+01  3.00041178E-01  1.18524503E+01
  41   41   41     Cr   24  --   4.98005198E+01  2.16195380E+01 -9.82538600E-01  1.18430451E+01
  42   42   42     Cr   24  --   5.01611887E+01  2.15028575E+01  9.67484887E-01  1.18503964E+01
  43   43   43     Cr   24  --   5.00432738E+01  2.09597009E+01  1.30983715E-01  1.18554618E+01
  44   44   44     Cu   29  --   7.17829380E+01  2.64457486E+01 -3.01204775E-01  9.85651670E+00
------------------------------------------------------------------------------------------------
  Sum                            3.80079023E+03  4.73324096E+02 -1.38011824E-12  3.16000003E+02
```

critic2 took 6.3 s, reading the grids included, with 16 threads (AMD EPYC).

Then they were found with those settings in the hybrid HSE06.

```
       N       E                     dE             d eps       ncg     rms          rms(c)
DAV:   1    -0.408978132063E+03   -0.40898E+03   -0.53978E+00  5220   0.355E+01    0.733E+00
DAV:   2    -0.408188918937E+03    0.78921E+00   -0.30303E+00  5076   0.289E+01    0.459E+00
DAV:   3    -0.408436567722E+03   -0.24765E+00   -0.68130E-01  5604   0.642E+00    0.424E+00
DAV:   4    -0.408355381413E+03    0.81186E-01   -0.16684E-01  5388   0.825E+00    0.226E+00
DAV:   5    -0.408366446837E+03   -0.11065E-01   -0.10359E-01  5060   0.379E+00    0.161E+00
DAV:   6    -0.408365940800E+03    0.50604E-03   -0.41468E-02  5076   0.276E+00    0.133E+00
DAV:   7    -0.408364692821E+03    0.12480E-02   -0.15791E-02  4220   0.168E+00    0.793E-01
DAV:   8    -0.408364975899E+03   -0.28308E-03   -0.22140E-03  2668   0.689E-01    0.615E-01
DAV:   9    -0.408364645672E+03    0.33023E-03   -0.10036E-03  2148   0.640E-01    0.478E-01
DAV:  10    -0.408364619992E+03    0.25680E-04   -0.64132E-04  2084   0.370E-01    0.356E-01
DAV:  11    -0.408364603307E+03    0.16686E-04   -0.70922E-04  2076   0.273E-01    0.253E-01
DAV:  12    -0.408364624871E+03   -0.21564E-04   -0.53684E-04  2040   0.321E-01    0.186E-01
DAV:  13    -0.408364662014E+03   -0.37143E-04   -0.52193E-04  1956   0.209E-01    0.135E-01
DAV:  14    -0.408364691272E+03   -0.29258E-04   -0.32800E-04  1932   0.250E-01
   1 F= -.40836469E+03 E0= -.40836469E+03  d E =-.769658E-47
```

```
* Integrated atomic properties
# Integrable properties 1 to 4
# Id   cp   ncp   Name  Z   mult     Volume            Pop             Lap          electrons
  1    1    1      Li   3   --   2.17825144E+01  2.09162858E+00  1.64040125E-01  2.09167169E+00
  2    2    2      Li   3   --   2.21175692E+01  2.08951963E+00  2.04176099E-01  2.08953213E+00
  3    3    3      Li   3   --   2.21863090E+01  2.09198434E+00 -1.80613999E+00  2.08971977E+00
  4    4    4      Li   3   --   2.23631279E+01  2.08929620E+00 -1.69866177E-02  2.08978305E+00
  5    5    5      Li   3   --   2.20419191E+01  2.08983047E+00  4.13070111E-02  2.09028757E+00
  6    6    6      Li   3   --   2.26333559E+01  2.08964966E+00 -2.24568820E-01  2.08918767E+00
  7    7    7      O    8   --   1.20374594E+02  8.91827531E+00  4.64457926E-01  6.80482656E+00
  8    8    8      O    8   --   1.09062270E+02  8.93847597E+00 -4.81536575E-01  6.86854420E+00
  9    9    9      O    8   --   1.14136754E+02  9.03114112E+00  3.22339044E+00  6.91743476E+00
  10   10   10     O    8   --   1.21281271E+02  8.83080637E+00  6.85028608E-01  6.83535549E+00
  11   11   11     O    8   --   1.19241639E+02  8.97133715E+00 -5.36735767E-01  6.99799992E+00
  12   12   12     O    8   --   9.77655257E+01  9.00605730E+00  9.75459848E-02  6.91125057E+00
  13   13   13     O    8   --   1.13220582E+02  8.89962192E+00 -2.24600032E-01  6.90209104E+00
  14   14   14     O    8   --   1.12570040E+02  8.83948823E+00 -1.28314707E-01  6.88698684E+00
  15   15   15     O    8   --   1.07071806E+02  8.86186335E+00 -3.29785300E-01  6.90318403E+00
  16   16   16     O    8   --   1.15925421E+02  9.04495113E+00 -7.60774404E-02  6.98189810E+00
  17   17   17     O    8   --   1.24246017E+02  8.87492951E+00 -2.37553528E+00  6.82356812E+00
  18   18   18     O    8   --   1.16470061E+02  8.89788446E+00  2.22759064E-01  6.91851671E+00
  19   19   19     O    8   --   1.08172373E+02  8.86162058E+00  6.11218306E-01  6.87660329E+00
  20   20   20     O    8   --   1.21114254E+02  8.80767018E+00 -2.25171933E-01  6.83753701E+00
  21   21   21     O    8   --   1.24180816E+02  8.83065076E+00  1.42859585E+00  6.83357180E+00
  22   22   22     O    8   --   1.02370784E+02  8.88122618E+00  1.72335361E-01  6.88946150E+00
  23   23   23     O    8   --   1.02238045E+02  8.88680701E+00  2.16203919E-01  6.91232919E+00
  24   24   24     O    8   --   1.24467503E+02  8.85118968E+00 -8.93440321E-01  6.83258061E+00
  25   25   25     O    8   --   1.13949107E+02  8.95649901E+00 -1.10730481E-01  6.98220109E+00
  26   26   26     O    8   --   1.04072187E+02  8.90930476E+00  9.95657118E-02  6.89237995E+00
  27   27   27     O    8   --   1.10875667E+02  8.89459350E+00  5.90695731E-01  6.88257752E+00
  28   28   28     O    8   --   1.10402458E+02  8.87410198E+00 -4.86737450E-01  6.90378049E+00
  29   29   29     O    8   --   9.74171122E+01  8.90770077E+00 -1.84339765E+00  6.88234631E+00
  30   30   30     O    8   --   1.09946875E+02  8.95135832E+00 -5.70367488E-02  6.99187045E+00
  31   31   31     O    8   --   1.08910392E+02  8.80535696E+00  4.68955145E-01  6.84272461E+00
  32   32   32     O    8   --   1.01932262E+02  8.86310348E+00  6.05767967E-01  6.89563599E+00
  33   33   33     O    8   --   1.04069687E+02  8.89525191E+00 -9.05868712E-02  6.88565066E+00
  34   34   34     O    8   --   1.23920089E+02  8.82371215E+00 -1.15914455E+00  6.83225580E+00
  35   35   35     Na   11  --   5.64241211E+01  1.00099233E+01 -2.20136357E-01  6.11722365E+00
  36   36   36     Cr   24  --   4.96532767E+01  2.51810128E+01  1.32311012E+00  1.18004820E+01
  37   37   37     Cr   24  --   5.03980730E+01  2.14759230E+01  5.47385760E-01  1.18225306E+01
  38   38   38     Cr   24  --   4.98159170E+01  2.12892874E+01 -3.69202033E-01  1.18107409E+01
  39   39   39     Cr   24  --   5.00698112E+01  2.17411387E+01  4.04870611E-01  1.18080972E+01
  40   40   40     Cr   24  --   4.96951976E+01  2.14787406E+01  2.34255378E-01  1.18076550E+01
  41   41   41     Cr   24  --   4.97756886E+01  2.15762725E+01 -9.08654300E-01  1.17996178E+01
  42   42   42     Cr   24  --   5.01132548E+01  2.14574728E+01  9.96101136E-01  1.18051886E+01
  43   43   43     Cr   24  --   5.00072101E+01  2.09153446E+01  1.30261294E-01  1.18107910E+01
  44   44   44     Cu   29  --   7.23072890E+01  2.65422932E+01 -3.67508333E-01  9.95233163E+00
------------------------------------------------------------------------------------------------
  Sum                            3.80079023E+03  4.73324297E+02 -8.90648666E-12  3.16000003E+02
```

The error bar is the root of the sum of the squares of the two changes in each element's mean. It covers the settings and the choice between these two functionals, and not the choice of how to divide space.

| Element | First run (e) | Lighter settings (e) | HSE06 (e) | ± |
| --- | --- | --- | --- | --- |
| Na | +0.884 | +0.884 | +0.883 | 0.001 |
| Li | +0.913 | +0.912 | +0.910 | 0.002 |
| Cr | +2.166 | +2.148 | +2.192 | 0.048 |
| Cu | +1.144 | +1.143 | +1.048 | 0.096 |
| O | -0.887 | -0.882 | -0.890 | 0.010 |

Hirshfeld's rule divides space otherwise. It shares the density at each point among the atoms in proportion to their free, neutral densities, and usually gives smaller charges. Here it was applied to the smooth valence density of the first run.

```
* Integrated atomic properties
# Integrable properties 1 to 4
# Id   cp   ncp   Name  Z   mult     Volume            Pop             Lap          electrons
  1    1    1      Li   3   --   9.12642564E+01  2.83119563E+00  2.37225995E+00  2.82001369E+00
  2    2    2      Li   3   --   8.97657650E+01  2.83199263E+00  2.42658587E+00  2.82047639E+00
  3    3    3      Li   3   --   9.13792147E+01  2.83763456E+00  2.42992357E+00  2.82512364E+00
  4    4    4      Li   3   --   9.02344274E+01  2.82952387E+00  2.39461003E+00  2.81857379E+00
  5    5    5      Li   3   --   9.11435940E+01  2.82813607E+00  2.40452423E+00  2.81591806E+00
  6    6    6      Li   3   --   9.17641113E+01  2.83159383E+00  2.42443986E+00  2.81974229E+00
  7    7    7      O    8   --   7.54759970E+01  8.25476946E+00 -1.32099157E+00  6.25902595E+00
  8    8    8      O    8   --   7.00795682E+01  8.28012995E+00 -1.45630357E+00  6.28259753E+00
  9    9    9      O    8   --   7.08317557E+01  8.28555113E+00 -1.54451031E+00  6.30093871E+00
  10   10   10     O    8   --   7.58870967E+01  8.31310875E+00 -1.39531902E+00  6.27509422E+00
  11   11   11     O    8   --   6.89657796E+01  8.28848973E+00 -1.69473995E+00  6.30019153E+00
  12   12   12     O    8   --   6.37823397E+01  8.27571199E+00 -1.50493305E+00  6.29512402E+00
  13   13   13     O    8   --   7.04160044E+01  8.28024053E+00 -1.53653731E+00  6.28764260E+00
  14   14   14     O    8   --   7.08779137E+01  8.30162067E+00 -1.47414516E+00  6.29103882E+00
  15   15   15     O    8   --   6.87700202E+01  8.34481382E+00 -1.53217000E+00  6.29243646E+00
  16   16   16     O    8   --   6.89113663E+01  8.34444991E+00 -1.67329339E+00  6.29425565E+00
  17   17   17     O    8   --   7.62527482E+01  8.28210964E+00 -1.39304599E+00  6.26551747E+00
  18   18   18     O    8   --   7.13352742E+01  8.27554545E+00 -1.55587305E+00  6.29784433E+00
  19   19   19     O    8   --   6.96256988E+01  8.40399316E+00 -1.45498775E+00  6.28686244E+00
  20   20   20     O    8   --   7.46859252E+01  8.25531020E+00 -1.41741395E+00  6.26783875E+00
  21   21   21     O    8   --   7.60819952E+01  8.25087941E+00 -1.41987407E+00  6.26788999E+00
  22   22   22     O    8   --   6.74078710E+01  8.26548987E+00 -1.48843759E+00  6.29118595E+00
  23   23   23     O    8   --   6.50710451E+01  8.27241427E+00 -1.50592980E+00  6.29328573E+00
  24   24   24     O    8   --   7.57917677E+01  8.25867136E+00 -1.40308259E+00  6.26717568E+00
  25   25   25     O    8   --   6.78453129E+01  8.30093969E+00 -1.67936000E+00  6.29462696E+00
  26   26   26     O    8   --   6.82473097E+01  8.30415168E+00 -1.49787207E+00  6.29201476E+00
  27   27   27     O    8   --   7.04243785E+01  8.27088901E+00 -1.45093981E+00  6.29245287E+00
  28   28   28     O    8   --   6.98573676E+01  8.30578543E+00 -1.53177599E+00  6.29353859E+00
  29   29   29     O    8   --   6.43122320E+01  8.26483915E+00 -1.49307729E+00  6.28053045E+00
  30   30   30     O    8   --   6.76033091E+01  8.29309884E+00 -1.68590152E+00  6.30239013E+00
  31   31   31     O    8   --   6.87446274E+01  8.29403388E+00 -1.40040046E+00  6.26752923E+00
  32   32   32     O    8   --   6.51817751E+01  8.26175098E+00 -1.49489218E+00  6.28140076E+00
  33   33   33     O    8   --   6.80052493E+01  8.29590575E+00 -1.49650614E+00  6.28319802E+00
  34   34   34     O    8   --   7.53044085E+01  8.32217963E+00 -1.43082202E+00  6.26320379E+00
  35   35   35     Na   11  --   1.20445714E+02  1.07571866E+01  1.83727494E+00  6.74971088E+00
  36   36   36     Cr   24  --   1.33644387E+02  2.29045179E+01  3.02113684E+00  1.32209111E+01
  37   37   37     Cr   24  --   1.30920360E+02  2.36016916E+01  3.00593903E+00  1.32339681E+01
  38   38   38     Cr   24  --   1.31375218E+02  2.29022879E+01  3.07026510E+00  1.32288327E+01
  39   39   39     Cr   24  --   1.32983110E+02  2.28649687E+01  2.99424527E+00  1.32200455E+01
  40   40   40     Cr   24  --   1.31628302E+02  2.37086854E+01  3.00621678E+00  1.32256924E+01
  41   41   41     Cr   24  --   1.33296426E+02  2.28605014E+01  3.02942342E+00  1.32217403E+01
  42   42   42     Cr   24  --   1.33873179E+02  2.33962977E+01  3.03271540E+00  1.32235536E+01
  43   43   43     Cr   24  --   1.32186351E+02  2.41090912E+01  2.98661686E+00  1.32262160E+01
  44   44   44     Cu   29  --   1.09109673E+02  2.82039071E+01  1.49695849E+00  1.05626519E+01
------------------------------------------------------------------------------------------------
  Sum                            3.80079023E+03  4.74446085E+02 -1.97386330E-10  3.16000002E+02
```

critic2 took 27.7 s, reading the grids included, with 16 threads (AMD EPYC).

| Element | Valence | Mean N | Hirshfeld charge (e) | Bader charge (e) |
| --- | --- | --- | --- | --- |
| Na | 7 | 6.750 | +0.250 | +0.884 |
| Li | 3 | 2.820 | +0.180 | +0.913 |
| Cr | 14 | 13.225 | +0.775 | +2.166 |
| Cu | 11 | 10.563 | +0.437 | +1.144 |
| O | 6 | 6.285 | -0.285 | -0.887 |

The nominal charges are oxidation states that were assumed with the composition, and not calculated, so they need not be this structure's. Against them the mean Bader charges are Na +0.88 for +1 (88%), Li +0.91 for +1 (91%), Cr +2.17 for +6 (36%), Cu +1.14 for +1 (114%) and O -0.89 for -2 (44%).

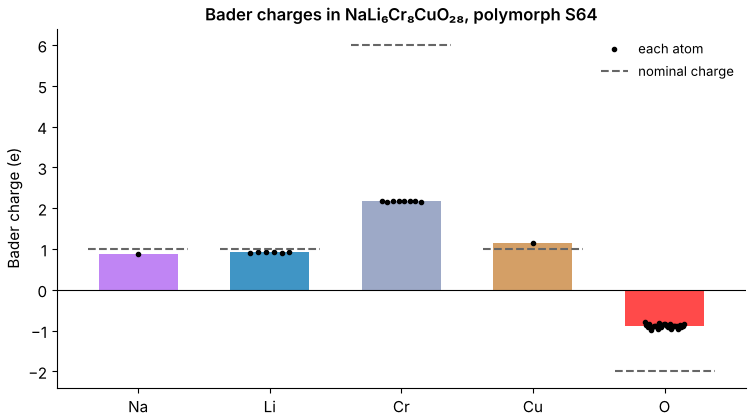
The Bader charge of each atom (dots) and each element's mean (bars), with the assumed nominal charges (dashed).

Neighbours are pairs with no third atom in the sphere that they span, and within 1.2 times either atom's nearest distance, with each distance scaled by the two covalent radii. A contact with under a fifth of the density of the densest one between the same elements is left out, as is one whose line dips twice. Along each pair's straight line the density of all electrons was interpolated, and its least value found. That lies close to the bond critical point of an unbent bond. It is low where closed shells touch, and higher where electrons are shared. Its place divides the distance into two radii.

| Pair | Distance (Å) | In the cell | Least density (e/Å³) | First radius (Å) | Second radius (Å) |
| --- | --- | --- | --- | --- | --- |
| Cr5–O1 | 1.591 | 1 | 1.865 | 0.83 | 0.76 |
| Cr2–O18 | 1.598 | 1 | 1.822 | 0.83 | 0.77 |
| Cr7–O11 | 1.598 | 1 | 1.825 | 0.83 | 0.77 |
| Cr4–O28 | 1.599 | 1 | 1.821 | 0.83 | 0.77 |
| Cr6–O4 | 1.601 | 1 | 1.808 | 0.83 | 0.77 |
| Cr8–O14 | 1.601 | 1 | 1.807 | 0.83 | 0.77 |
| Cr1–O15 | 1.602 | 1 | 1.806 | 0.83 | 0.77 |
| Cr4–O13 | 1.610 | 1 | 1.768 | 0.84 | 0.77 |
| Cr1–O2 | 1.611 | 1 | 1.769 | 0.84 | 0.77 |
| Cr8–O27 | 1.611 | 1 | 1.766 | 0.84 | 0.77 |
| Cr5–O16 | 1.613 | 1 | 1.756 | 0.84 | 0.77 |
| Cr6–O20 | 1.613 | 1 | 1.757 | 0.84 | 0.77 |
| Cr6–O21 | 1.613 | 1 | 1.753 | 0.84 | 0.77 |
| Cr3–O8 | 1.616 | 1 | 1.739 | 0.84 | 0.78 |
| Cr3–O9 | 1.618 | 1 | 1.736 | 0.84 | 0.78 |
| Cr2–O7 | 1.619 | 1 | 1.725 | 0.84 | 0.78 |
| Cr7–O22 | 1.620 | 1 | 1.721 | 0.84 | 0.78 |
| Cr4–O12 | 1.623 | 1 | 1.708 | 0.84 | 0.78 |
| Cr1–O3 | 1.624 | 1 | 1.705 | 0.84 | 0.78 |
| Cr3–O25 | 1.625 | 1 | 1.675 | 0.84 | 0.78 |
| Cr7–O23 | 1.631 | 1 | 1.665 | 0.83 | 0.80 |
| Cr5–O17 | 1.640 | 1 | 1.624 | 0.84 | 0.80 |
| Cr8–O26 | 1.641 | 1 | 1.619 | 0.84 | 0.80 |
| Cr2–O6 | 1.646 | 1 | 1.595 | 0.84 | 0.81 |
| Cr3–O19 | 1.743 | 1 | 1.174 | 0.89 | 0.85 |
| Cr5–O5 | 1.744 | 1 | 1.166 | 0.89 | 0.85 |
| Cr1–O19 | 1.745 | 1 | 1.170 | 0.89 | 0.86 |
| Cr8–O10 | 1.747 | 1 | 1.170 | 0.89 | 0.86 |
| Cr6–O10 | 1.749 | 1 | 1.163 | 0.89 | 0.86 |
| Cr7–O5 | 1.752 | 1 | 1.141 | 0.89 | 0.86 |
| Cr4–O24 | 1.753 | 1 | 1.165 | 0.89 | 0.86 |
| Cr2–O24 | 1.767 | 1 | 1.113 | 0.88 | 0.88 |
| Cu–O25 | 1.948 | 1 | 0.607 | 0.97 | 0.97 |
| Cu–O26 | 1.967 | 1 | 0.585 | 0.98 | 0.98 |
| Cu–O6 | 1.993 | 1 | 0.559 | 1.00 | 1.00 |
| Cu–O17 | 2.017 | 1 | 0.519 | 0.99 | 1.03 |
| Cu–O23 | 2.041 | 1 | 0.489 | 1.02 | 1.02 |
| Na–O1 | 2.189 | 1 | 0.183 | 1.01 | 1.18 |
| Na–O21 | 2.202 | 1 | 0.182 | 1.01 | 1.19 |
| Na–O2 | 2.289 | 1 | 0.142 | 1.05 | 1.24 |
| Na–O13 | 2.295 | 1 | 0.142 | 1.06 | 1.24 |
| Na–O8 | 2.307 | 1 | 0.140 | 1.04 | 1.27 |
| Li6–O20 | 1.958 | 1 | 0.172 | 0.74 | 1.21 |
| Li1–O9 | 1.970 | 1 | 0.167 | 0.75 | 1.22 |
| Li2–O13 | 1.976 | 1 | 0.161 | 0.75 | 1.23 |
| Li1–O12 | 1.978 | 1 | 0.164 | 0.75 | 1.23 |
| Li6–O18 | 1.979 | 1 | 0.159 | 0.75 | 1.23 |
| Li5–O27 | 1.981 | 1 | 0.161 | 0.75 | 1.23 |
| Li5–O28 | 1.982 | 1 | 0.157 | 0.75 | 1.23 |
| Li4–O16 | 1.985 | 1 | 0.160 | 0.75 | 1.23 |
| Li1–O11 | 1.989 | 1 | 0.154 | 0.76 | 1.23 |
| Li3–O4 | 1.989 | 1 | 0.154 | 0.76 | 1.23 |
| Li3–O3 | 1.992 | 1 | 0.159 | 0.76 | 1.24 |
| Li2–O14 | 2.001 | 1 | 0.149 | 0.76 | 1.24 |
| Li5–O8 | 2.008 | 1 | 0.150 | 0.76 | 1.24 |
| Li3–O6 | 2.011 | 1 | 0.150 | 0.76 | 1.25 |
| Li2–O22 | 2.014 | 1 | 0.148 | 0.77 | 1.25 |
| Li4–O15 | 2.016 | 1 | 0.142 | 0.77 | 1.25 |
| Li6–O17 | 2.019 | 1 | 0.148 | 0.77 | 1.25 |
| Li4–O7 | 2.029 | 1 | 0.143 | 0.77 | 1.26 |
| Li4–O22 | 2.075 | 1 | 0.127 | 0.79 | 1.29 |
| Li5–O21 | 2.082 | 1 | 0.123 | 0.79 | 1.29 |
| Li2–O7 | 2.083 | 1 | 0.124 | 0.79 | 1.29 |
| Li5–O16 | 2.086 | 1 | 0.120 | 0.79 | 1.29 |
| Li3–O12 | 2.090 | 1 | 0.123 | 0.79 | 1.30 |
| Li4–O27 | 2.093 | 1 | 0.117 | 0.80 | 1.30 |
| Li1–O3 | 2.099 | 1 | 0.120 | 0.80 | 1.30 |
| Li2–O2 | 2.101 | 1 | 0.114 | 0.80 | 1.30 |
| Li1–O20 | 2.111 | 1 | 0.110 | 0.80 | 1.31 |
| Li6–O9 | 2.130 | 1 | 0.106 | 0.81 | 1.32 |
| Li3–O23 | 2.150 | 1 | 0.100 | 0.82 | 1.33 |
| Li6–O26 | 2.169 | 1 | 0.099 | 0.82 | 1.34 |

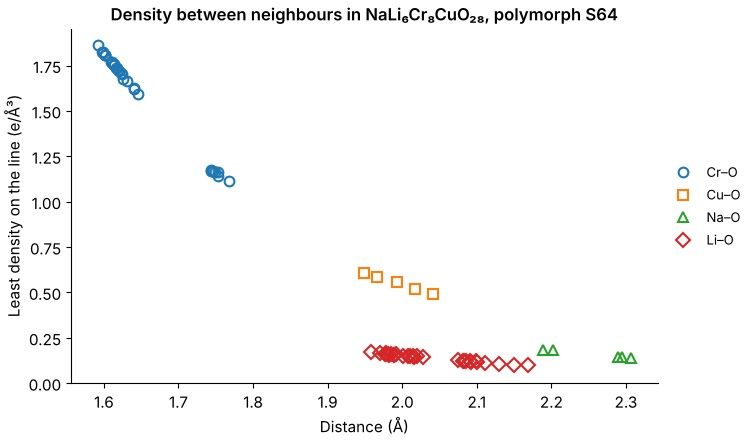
The least electron density on the straight line between each pair of neighbours, against their distance.

This is the density in e/Å³ along the densest contact of each pair of elements, against the share of the way from the first atom to the second.

| Share | Cr–O, 1.59 Å | Cu–O, 1.95 Å | Na–O, 2.19 Å | Li–O, 1.96 Å |
| --- | --- | --- | --- | --- |
| 0.15 | 27.5 | 38.7 | 13.1 | 4.01 |
| 0.20 | 16.1 | 19.8 | 5.73 | 1.54 |
| 0.25 | 11.9 | 8.77 | 2.42 | 0.631 |
| 0.30 | 7.82 | 3.85 | 1.04 | 0.295 |
| 0.35 | 4.84 | 1.82 | 0.469 | 0.185 |
| 0.40 | 3.09 | 0.994 | 0.249 | 0.177 |
| 0.45 | 2.21 | 0.678 | 0.184 | 0.228 |
| 0.50 | 1.89 | 0.607 | 0.206 | 0.33 |
| 0.55 | 1.93 | 0.686 | 0.3 | 0.501 |
| 0.60 | 2.25 | 0.922 | 0.482 | 0.785 |
| 0.65 | 2.82 | 1.35 | 0.812 | 1.25 |
| 0.70 | 3.67 | 2.05 | 1.39 | 2 |
| 0.75 | 4.79 | 3.12 | 2.35 | 3.14 |
| 0.80 | 6.13 | 4.62 | 3.86 | 4.75 |
| 0.85 | 8.5 | 6.49 | 5.89 | 6.75 |

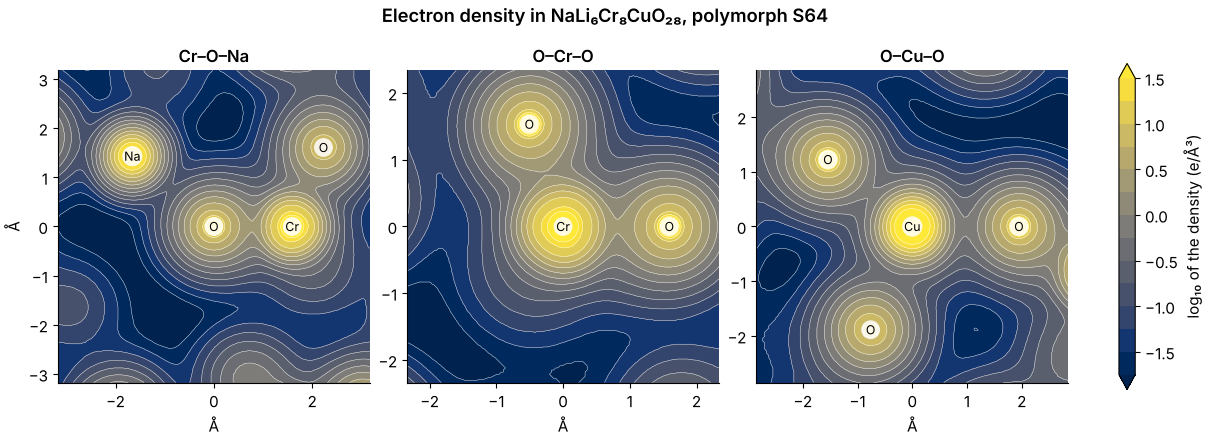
The density of all electrons in planes through Cr–O–Na, O–Cr–O and O–Cu–O, with contours a quarter of a decade apart. Atoms within 0.35 Å of a plane are labelled.

The electron localisation function, ELF, is near 1 where electrons pair, 0.5 in a uniform gas, and near 0 between closed shells. It was found from the smooth valence orbitals on a grid of 48×50×64 points, so it is only qualitative near a nucleus, and means nothing inside the cores. These are its values along the same lines.

| Share | Cr–O | Cu–O | Na–O | Li–O |
| --- | --- | --- | --- | --- |
| 0.25 | 0.67 | 0.05 | 0.30 | 0.51 |
| 0.30 | 0.65 | 0.11 | 0.32 | 0.09 |
| 0.35 | 0.56 | 0.14 | 0.17 | 0.02 |
| 0.40 | 0.42 | 0.14 | 0.05 | 0.05 |
| 0.45 | 0.33 | 0.12 | 0.03 | 0.21 |
| 0.50 | 0.34 | 0.18 | 0.10 | 0.54 |
| 0.55 | 0.47 | 0.38 | 0.38 | 0.77 |
| 0.60 | 0.64 | 0.64 | 0.69 | 0.83 |
| 0.65 | 0.76 | 0.80 | 0.81 | 0.86 |
| 0.70 | 0.77 | 0.84 | 0.85 | 0.87 |
| 0.75 | 0.71 | 0.82 | 0.85 | 0.85 |

| Pair | Mean ELF where the density is least |
| --- | --- |
| Cr–O | 0.35 |
| Cu–O | 0.17 |
| Na–O | 0.02 |
| Li–O | 0.02 |

Its maxima above 0.6 that lie over 0.45 Å from every nucleus mark bonding pairs, lone pairs, or the closed outer shell of an anion or a cation. One this close to a heavy atom can lie inside its core. In a void with almost no density the function is unreliable. Those over 0.5 Å beyond the nearest atom's covalent radius aren't listed. This is the highest beside each site.

| Nearest site | ELF | Fractional position | Distance (Å) | Next nearest | Its distance (Å) |
| --- | --- | --- | --- | --- | --- |
| O17 | 0.88 | 0.729 0.360 0.594 | 0.65 | Li6 | 1.42 |
| O22 | 0.88 | 0.042 0.520 0.891 | 0.63 | Li2 | 1.43 |
| O26 | 0.87 | 0.771 0.240 0.391 | 0.66 | Li6 | 1.51 |
| O7 | 0.87 | 0.938 0.480 0.094 | 0.64 | Li4 | 1.39 |
| O3 | 0.87 | 0.229 0.880 0.609 | 0.60 | Li3 | 1.45 |
| O12 | 0.87 | 0.292 0.620 0.406 | 0.64 | Li1 | 1.37 |
| O28 | 0.87 | 0.438 0.340 0.078 | 0.59 | Li5 | 1.51 |
| O18 | 0.87 | 0.792 0.500 0.406 | 0.58 | Li6 | 1.41 |
| O6 | 0.87 | 0.021 0.880 0.406 | 0.62 | Li3 | 1.42 |
| O21 | 0.87 | 0.479 0.000 0.125 | 0.61 | Na | 1.63 |
| O4 | 0.87 | 0.312 0.000 0.422 | 0.63 | Li3 | 1.42 |
| O15 | 0.87 | 0.083 0.160 0.938 | 0.60 | Li4 | 1.55 |
| O14 | 0.87 | 0.917 0.840 0.062 | 0.62 | Li2 | 1.56 |
| O11 | 0.87 | 0.167 0.500 0.578 | 0.62 | Li1 | 1.51 |
| O1 | 0.87 | 0.667 0.640 0.922 | 0.59 | Na | 1.91 |
| O13 | 0.87 | 0.208 0.700 0.094 | 0.64 | Li2 | 1.36 |
| O8 | 0.87 | 0.542 0.020 0.891 | 0.56 | Li5 | 1.48 |
| O20 | 0.87 | 0.521 0.380 0.422 | 0.61 | Li6 | 1.37 |
| O16 | 0.87 | 0.771 0.280 0.922 | 0.63 | Li4 | 1.39 |
| O24 | 0.87 | 0.604 0.800 0.266 | 0.57 | Cr4 | 2.01 |
| O27 | 0.87 | 0.750 0.220 0.078 | 0.59 | Li5 | 1.43 |
| O10 | 0.87 | 0.146 0.260 0.219 | 0.58 | Cr6 | 1.98 |
| O2 | 0.87 | 0.208 0.820 0.953 | 0.60 | Li2 | 1.89 |
| O19 | 0.87 | 0.896 0.720 0.719 | 0.59 | Cr1 | 1.95 |
| O9 | 0.86 | 0.500 0.620 0.578 | 0.58 | Li1 | 1.42 |
| O23 | 0.86 | 0.062 0.120 0.656 | 0.60 | Cr7 | 1.83 |
| O5 | 0.86 | 0.375 0.240 0.766 | 0.60 | Cr7 | 1.95 |
| O25 | 0.86 | 0.646 0.900 0.547 | 0.58 | Cr3 | 1.83 |
| Cr8 | 0.78 | 0.917 0.180 0.234 | 0.46 | O26 | 1.54 |
| Cr6 | 0.78 | 0.312 0.120 0.266 | 0.46 | O21 | 1.54 |
| Cr4 | 0.78 | 0.396 0.680 0.234 | 0.49 | O13 | 1.48 |
| Cr1 | 0.78 | 0.104 0.820 0.766 | 0.50 | O2 | 1.50 |
| Cr5 | 0.78 | 0.583 0.380 0.828 | 0.48 | O16 | 1.51 |
| Cr7 | 0.78 | 0.167 0.300 0.734 | 0.50 | O23 | 1.52 |
| Cr2 | 0.78 | 0.792 0.620 0.266 | 0.46 | O18 | 1.50 |
| Cr3 | 0.77 | 0.688 0.900 0.734 | 0.49 | O8 | 1.45 |

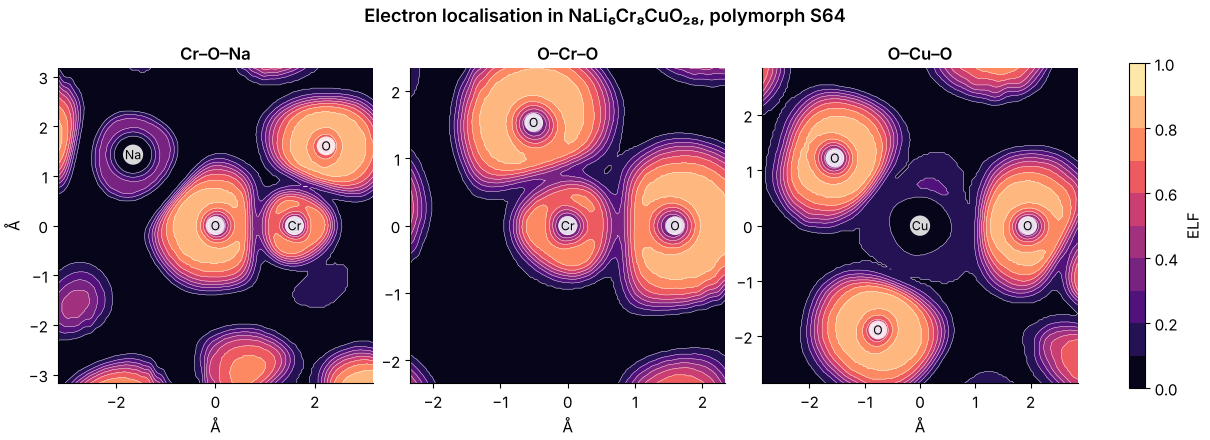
The electron localisation function of the valence electrons in planes through Cr–O–Na, O–Cr–O and O–Cu–O. Atoms within 0.35 Å of a plane are labelled, and values inside their cores mean nothing. Any specks or ragged edges where the density is low are numerical noise.

VASP averages an electron's electrostatic energy in the smooth density over a small sphere round each nucleus. Between atoms of one element, a lower energy tends to bind the core electrons more tightly. It isn't a core level, which also feels exchange and correlation, and the true shape of the atom's own shells inside its sphere. So calculated core levels can split by more or less. These are VASP's values in eV, with the atoms in order of atomic number.

```
 average (electrostatic) potential at core
       1 -41.9907       2 -42.0388       3 -42.1123       4 -42.1050       5 -42.0668
       6 -42.1715       7-122.7833       8-122.5553       9-122.5145      10-122.7196
      11-123.1304      12-122.7793      13-122.6014      14-122.6004      15-122.5661
      16-123.1447      17-122.7525      18-122.5689      19-122.6634      20-122.7603
      21-122.6620      22-122.6183      23-122.8201      24-122.7562      25-123.1071
      26-122.5999      27-122.5997      28-122.5932      29-122.7986      30-123.0960
      31-122.8889      32-122.8798      33-122.6698      34-122.7586      35 -50.3656
      36-104.3735      37-104.2819      38-104.3329      39-104.4290      40-104.3932
      41-104.4303      42-104.3867      43-104.3926      44 -62.2363
```

| Site | Energy at the core (eV) | Below the element's mean (eV) | Madelung potential of the Bader charges (V) | Of the nominal charges (V) |
| --- | --- | --- | --- | --- |
| Na | -50.366 | 0.00 | -9.68 | -15.84 |
| Li1 | -41.991 | -0.09 | -11.78 | -19.58 |
| Li2 | -42.039 | -0.04 | -11.90 | -20.34 |
| Li3 | -42.112 | +0.03 | -11.59 | -19.58 |
| Li4 | -42.105 | +0.02 | -11.67 | -19.73 |
| Li5 | -42.067 | -0.01 | -11.80 | -20.12 |
| Li6 | -42.172 | +0.09 | -11.63 | -19.74 |
| Cr1 | -104.374 | 0.00 | -24.39 | -62.18 |
| Cr2 | -104.282 | -0.10 | -23.98 | -61.50 |
| Cr3 | -104.333 | -0.04 | -24.23 | -61.97 |
| Cr4 | -104.429 | +0.05 | -24.14 | -61.48 |
| Cr5 | -104.393 | +0.02 | -24.17 | -62.32 |
| Cr6 | -104.430 | +0.05 | -24.31 | -62.05 |
| Cr7 | -104.387 | +0.01 | -24.26 | -62.18 |
| Cr8 | -104.393 | +0.02 | -24.12 | -62.09 |
| Cu | -62.236 | 0.00 | -13.55 | -20.78 |
| O1 | -122.783 | +0.03 | +11.34 | +29.27 |
| O2 | -122.555 | -0.19 | +11.96 | +28.05 |
| O3 | -122.514 | -0.24 | +12.55 | +27.91 |
| O4 | -122.720 | -0.03 | +11.81 | +29.49 |
| O5 | -123.130 | +0.38 | +14.73 | +37.94 |
| O6 | -122.779 | +0.03 | +13.04 | +27.37 |
| O7 | -122.601 | -0.15 | +12.30 | +27.62 |
| O8 | -122.600 | -0.15 | +12.16 | +28.07 |
| O9 | -122.566 | -0.18 | +12.48 | +28.12 |
| O10 | -123.145 | +0.40 | +14.53 | +37.75 |
| O11 | -122.752 | 0.00 | +11.56 | +29.25 |
| O12 | -122.569 | -0.18 | +12.63 | +28.17 |
| O13 | -122.663 | -0.09 | +12.28 | +28.28 |
| O14 | -122.760 | +0.01 | +11.75 | +29.28 |
| O15 | -122.662 | -0.09 | +11.59 | +29.41 |
| O16 | -122.618 | -0.13 | +12.48 | +27.91 |
| O17 | -122.820 | +0.07 | +12.86 | +26.79 |
| O18 | -122.756 | +0.01 | +11.73 | +29.77 |
| O19 | -123.107 | +0.36 | +14.52 | +37.49 |
| O20 | -122.600 | -0.15 | +12.45 | +28.04 |
| O21 | -122.600 | -0.15 | +12.23 | +28.04 |
| O22 | -122.593 | -0.16 | +12.39 | +27.50 |
| O23 | -122.799 | +0.05 | +12.58 | +27.39 |
| O24 | -123.096 | +0.35 | +14.66 | +37.44 |
| O25 | -122.889 | +0.14 | +12.15 | +28.81 |
| O26 | -122.880 | +0.13 | +12.66 | +26.74 |
| O27 | -122.670 | -0.08 | +12.33 | +27.73 |
| O28 | -122.759 | +0.01 | +11.75 | +29.89 |

The Madelung potentials are Ewald sums over point charges at the other nuclei. A higher one binds electrons more tightly, but it leaves out the atom's own charge and the shapes of its neighbours, so it need not follow small shifts. Their energy, E = ½ Σ qV, is -9.32 eV per atom with the Bader charges and -54.42 with the nominal ones.

## Elastic constants of NaLi6Cr8CuO28, polymorph S64

The elastic tensor says how hard the crystal is to deform in each way, and so whether it is mechanically stable, how stiff a polycrystal or a film of it would be, and how fast sound travels in it. It is found here by straining the cell a little, relaxing the atoms and reading the stress.

### The set-up

The calculations are in VASP, with the projector augmented-wave method, plane waves up to 600 eV and r²SCAN+rVV10. The cell has 44 atoms, and its k-mesh is 3×3×2, centred on Γ. There is no spin polarisation or spin–orbit coupling. Every distorted cell keeps that mesh and the same Fourier grids, of which the finer is 192×216×256, so that the errors of the grids cancel between cells. VASP calculates one fixed geometry at a time, which is called a point, and a quasi-Newton optimiser outside it moves the atoms between points, with a first guess at the curvatures that it corrects as it goes. The first point of a run starts from rough orbitals in PBE.

These settings move the minimum a little, so the cell was relaxed again, from where an earlier relaxation had ended, and then the atoms alone. The points' volumes were 563.22, 552.03, 561.17, 562.44, 562.98, 565.70, 566.02, 566.02, 566.02, 566.02, 566.02, 566.02, 566.02, 566.02, 566.02, 566.02 and 566.02 Å³. The second is a deliberate change, which tests the stress against the energy. A soft crystal's stress depends strongly on where its atoms sit, so the limit on forces is 3 meV/Å, or 6 after eight points. VASP's input for the last of these points was:

```
ENCUT = 600
PREC = Normal
LASPH = True
GGA_COMPAT = False
LMAXMIX = 6
LREAL = False
ISIF = 2
ALGO = Normal
EDIFF = 2.2e-06
NELM = 100
NELMIN = 14
NBANDS = 198
ISMEAR = 0
SIGMA = 0.03
NGXF = 192
NGYF = 216
NGZF = 256
NGX = 48
NGY = 54
NGZ = 64
AMIX = 0.4
AMIX_MAG = 0.6
BMIX_MAG = 0.3
AMIN = 0.1
METAGGA = R2SCAN
LUSE_VDW = True
IVDW_NL = 2
BPARAM = 11.95
CPARAM = 0.0093
```

At the first point the electrons settled in these cycles, whose columns are the step, the energy in eV, its change, the change of the band energy, the number of evaluations, and the residuals of the orbitals and of the density:

```
DAV:   1    -0.438578157719E+03   -0.43858E+03   -0.44970E+01  7360   0.656E+01    0.750E+01
DAV:   2    -0.648156397608E+03   -0.20958E+03   -0.55776E+02  7536   0.308E+02    0.572E+02
DAV:   3    -0.646029957699E+03    0.21264E+01   -0.32019E+02  7760   0.101E+02    0.408E+02
DAV:   4    -0.509501766287E+03    0.13653E+03   -0.28285E+02  7424   0.127E+02    0.177E+02
DAV:   5    -0.460022702010E+03    0.49479E+02   -0.20475E+02  7008   0.153E+02    0.943E+01
DAV:   6    -0.435379253671E+03    0.24643E+02   -0.32141E+01  7576   0.521E+01    0.389E+01
DAV:   7    -0.429481039268E+03    0.58982E+01   -0.82148E+00  7528   0.260E+01    0.246E+01
DAV:   8    -0.426026321669E+03    0.34547E+01   -0.22588E+00  7504   0.124E+01    0.180E+01
DAV:   9    -0.422861589585E+03    0.31647E+01   -0.16454E+00  7456   0.118E+01    0.138E+01
DAV:  10    -0.420874419684E+03    0.19872E+01   -0.10454E+00  7632   0.815E+00    0.116E+01
DAV:  11    -0.418923045041E+03    0.19514E+01   -0.95033E-01  7400   0.126E+01    0.957E+00
DAV:  12    -0.418079002470E+03    0.84404E+00   -0.80981E-01  7240   0.101E+01    0.906E+00
DAV:  13    -0.417637885173E+03    0.44112E+00   -0.57760E-01  7304   0.751E+00    0.767E+00
DAV:  14    -0.417283784548E+03    0.35410E+00   -0.22060E-01  7488   0.532E+00    0.613E+00
DAV:  15    -0.416859406122E+03    0.42438E+00   -0.27789E-01  7224   0.766E+00    0.423E+00
DAV:  16    -0.416794342295E+03    0.65064E-01   -0.40067E-01  7920   0.357E+00    0.347E+00
DAV:  17    -0.416873183623E+03   -0.78841E-01   -0.15273E-01  6768   0.356E+00    0.333E+00
DAV:  18    -0.416838420114E+03    0.34764E-01   -0.57193E-01  6832   0.830E+00    0.472E+00
DAV:  19    -0.416826715270E+03    0.11705E-01   -0.11180E-01  7536   0.144E+00    0.432E+00
DAV:  20    -0.416777358682E+03    0.49357E-01   -0.35799E-02  7048   0.146E+00    0.318E+00
DAV:  21    -0.416800435325E+03   -0.23077E-01   -0.21663E-01  7248   0.361E+00    0.212E+00
DAV:  22    -0.416761243930E+03    0.39191E-01   -0.66638E-02  7376   0.300E+00    0.115E+00
DAV:  23    -0.416762480462E+03   -0.12365E-02   -0.17075E-02  7720   0.771E-01    0.121E+00
DAV:  24    -0.416762575322E+03   -0.94860E-04   -0.81726E-04  7440   0.165E-01    0.119E+00
DAV:  25    -0.416762574891E+03    0.43099E-06   -0.83318E-05  6096   0.534E-02    0.120E+00
DAV:  26    -0.416762485047E+03    0.89844E-04   -0.35983E-05  4512   0.596E-02    0.121E+00
DAV:  27    -0.416762315703E+03    0.16934E-03   -0.50747E-04  7184   0.245E-01    0.114E+00
DAV:  28    -0.416762492273E+03   -0.17657E-03   -0.81617E-04  7304   0.284E-01    0.975E-01
DAV:  29    -0.416762454815E+03    0.37458E-04   -0.39520E-04  7488   0.164E-01    0.853E-01
DAV:  30    -0.416762449418E+03    0.53970E-05   -0.10916E-04  6984   0.917E-02    0.796E-01
DAV:  31    -0.416762537451E+03   -0.88032E-04   -0.13899E-04  6144   0.130E-01    0.732E-01
DAV:  32    -0.416762739837E+03   -0.20239E-03   -0.32561E-04  7488   0.148E-01    0.563E-01
DAV:  33    -0.416762710811E+03    0.29025E-04   -0.16169E-04  6840   0.896E-02    0.513E-01
DAV:  34    -0.416762647992E+03    0.62819E-04   -0.17729E-05  5032   0.342E-02    0.483E-01
DAV:  35    -0.416762623530E+03    0.24462E-04   -0.17978E-05  3408   0.588E-02    0.416E-01
DAV:  36    -0.416762545518E+03    0.78012E-04   -0.91957E-05  6840   0.523E-02    0.366E-01
DAV:  37    -0.416762380115E+03    0.16540E-03   -0.32809E-05  4368   0.606E-02    0.330E-01
DAV:  38    -0.416762267138E+03    0.11298E-03   -0.44402E-05  4920   0.506E-02    0.301E-01
DAV:  39    -0.416762219484E+03    0.47655E-04   -0.46446E-05  6160   0.387E-02    0.293E-01
DAV:  40    -0.416762204705E+03    0.14779E-04   -0.46355E-06  3448   0.267E-02    0.294E-01
DAV:  41    -0.416762189620E+03    0.15086E-04   -0.17083E-06  2240   0.228E-02    0.293E-01
DAV:  42    -0.416762169505E+03    0.20115E-04   -0.66524E-06  2600   0.190E-02    0.298E-01
DAV:  43    -0.416762157522E+03    0.11983E-04   -0.23498E-06  2264   0.186E-02    0.300E-01
DAV:  44    -0.416762134731E+03    0.22792E-04   -0.24330E-06  2240   0.197E-02    0.303E-01
DAV:  45    -0.416762115914E+03    0.18816E-04   -0.13584E-05  4944   0.177E-02    0.304E-01
DAV:  46    -0.416762108949E+03    0.69658E-05   -0.16325E-06  2256   0.136E-02    0.305E-01
DAV:  47    -0.416762074910E+03    0.34039E-04   -0.50084E-06  2528   0.209E-02    0.304E-01
DAV:  48    -0.416762036520E+03    0.38389E-04   -0.80958E-06  2904   0.206E-02    0.304E-01
DAV:  49    -0.416761964745E+03    0.71775E-04   -0.15052E-05  3576   0.287E-02    0.307E-01
DAV:  50    -0.416761907098E+03    0.57647E-04   -0.33330E-05  5128   0.300E-02    0.310E-01
DAV:  51    -0.416761883893E+03    0.23205E-04   -0.65823E-06  3336   0.182E-02    0.312E-01
DAV:  52    -0.416761898793E+03   -0.14900E-04   -0.20205E-06  2304   0.257E-02    0.311E-01
DAV:  53    -0.416761891370E+03    0.74228E-05   -0.77843E-07  2232   0.110E-02    0.311E-01
DAV:  54    -0.416761892779E+03   -0.14088E-05   -0.56347E-07  2216   0.947E-03
```

For each point the next listing has VASP's last cycle, its energy in eV and its stress, and then the largest force. The stress is in kbar, in the order xx, yy, zz, xy, yz, zx, and is positive in compression. Below, stresses are multiplied by −0.1, to be in GPa and positive in tension, and are put in the order xx, yy, zz, yz, xz, xy.

```
point 1
DAV:  54    -0.416761892779E+03   -0.14088E-05   -0.56347E-07  2216   0.947E-03
   1 F= -.41676189E+03 E0= -.41676189E+03  d E =-.658675E-64
  in kB     -11.39607   -11.72216   -11.63623    -0.00133     0.12797     0.09799
  largest force 41.5 meV/Å
point 2
DAV:  15    -0.416734184032E+03   -0.12801E-05   -0.25637E-06  3072   0.408E-02
   1 F= -.41673418E+03 E0= -.41673418E+03  d E =-.162711E-11
  in kB      -1.31631    -1.83293    -1.39903    -0.06754    -0.14654    -0.40219
  largest force 52.8 meV/Å
point 3
DAV:  15    -0.416760388995E+03    0.12151E-07   -0.23817E-06  3208   0.456E-02
   1 F= -.41676039E+03 E0= -.41676039E+03  d E =-.774175E-13
  in kB      -6.59965    -6.40709    -6.38166     0.09400    -0.00966     0.08691
  largest force 27.0 meV/Å
point 4
DAV:  12    -0.416761788580E+03   -0.13319E-05   -0.25698E-06  2856   0.394E-02
   1 F= -.41676179E+03 E0= -.41676179E+03  d E =-.375565E-12
  in kB      -7.69913    -7.56634    -7.61765     0.07511    -0.04309     0.03453
  largest force 18.5 meV/Å
point 5
DAV:  10    -0.416761664022E+03    0.52173E-06   -0.57622E-06  3360   0.625E-02
   1 F= -.41676166E+03 E0= -.41676166E+03  d E =-.160265E-11
  in kB      -8.10678    -8.01754    -7.95937     0.06666    -0.02560    -0.01016
  largest force 20.9 meV/Å
point 6
DAV:  12    -0.416758298445E+03    0.16653E-05   -0.14163E-05  5272   0.859E-02
   1 F= -.41675830E+03 E0= -.41675830E+03  d E =-.214923E-62
  in kB      -9.48749    -9.63140    -9.30619    -0.03953    -0.03651    -0.04189
  largest force 48.6 meV/Å
point 7
DAV:  12    -0.416759440874E+03   -0.17735E-05   -0.29319E-06  2688   0.364E-02
   1 F= -.41675944E+03 E0= -.41675944E+03  d E =-.785189E-62
  in kB      -9.47753    -9.49231    -9.54983    -0.00416     0.00510    -0.01203
  largest force 13.5 meV/Å
point 8
DAV:   5    -0.416759441032E+03    0.88847E-07   -0.12065E-06  2216   0.157E-02
   1 F= -.41675944E+03 E0= -.41675944E+03  d E =-.914649E-62
  in kB      -9.65679    -9.67063    -9.72369    -0.00527     0.00368    -0.01113
  largest force 12.2 meV/Å
point 9
DAV:  10    -0.416759436434E+03    0.20468E-06   -0.11527E-05  4448   0.586E-02
   1 F= -.41675944E+03 E0= -.41675944E+03  d E =-.109161E-62
  in kB      -9.53516    -9.53910    -9.67769    -0.02617    -0.08424     0.17002
  largest force 18.7 meV/Å
point 10
DAV:  10    -0.416759741710E+03    0.17043E-05   -0.36434E-06  2448   0.403E-02
   1 F= -.41675974E+03 E0= -.41675974E+03  d E =-.282453E-62
  in kB     -10.02630   -10.07350   -10.14944    -0.01844    -0.04824     0.17507
  largest force 11.4 meV/Å
point 11
DAV:  10    -0.416759660977E+03    0.38123E-06   -0.29026E-06  2288   0.293E-02
   1 F= -.41675966E+03 E0= -.41675966E+03  d E =-.170310E-62
  in kB      -9.73690    -9.81840    -9.83447    -0.05469    -0.08459     0.10025
  largest force 13.6 meV/Å
point 12
DAV:  14    -0.416759741577E+03   -0.14283E-06   -0.97809E-07  2192   0.126E-02
   1 F= -.41675974E+03 E0= -.41675974E+03  d E =-.275821E-62
  in kB      -9.77977    -9.84823    -9.93572    -0.02513    -0.06379     0.17062
  largest force 7.0 meV/Å
point 13
DAV:  14    -0.416759675486E+03   -0.41779E-07   -0.90259E-07  2216   0.121E-02
   1 F= -.41675968E+03 E0= -.41675968E+03  d E =-.128874E-62
  in kB      -9.69236    -9.83585    -9.85182    -0.00602    -0.05291     0.16073
  largest force 14.9 meV/Å
point 14
DAV:  14    -0.416759748532E+03   -0.88228E-07   -0.87765E-07  2192   0.981E-03
   1 F= -.41675975E+03 E0= -.41675975E+03  d E =-.237990E-62
  in kB      -9.72847    -9.81066    -9.85641    -0.03428    -0.06282     0.12649
  largest force 8.3 meV/Å
point 15
DAV:  14    -0.416759741189E+03   -0.26042E-06   -0.10170E-06  2144   0.118E-02
   1 F= -.41675974E+03 E0= -.41675974E+03  d E =-.209123E-62
  in kB      -9.66577    -9.79012    -9.85007    -0.01180    -0.05394     0.16208
  largest force 7.1 meV/Å
point 16
DAV:  14    -0.416759714221E+03   -0.76281E-07   -0.73820E-07  2216   0.101E-02
   1 F= -.41675971E+03 E0= -.41675971E+03  d E =-.218617E-62
  in kB      -9.63877    -9.81622    -9.82915    -0.02765    -0.03786     0.17883
  largest force 4.9 meV/Å
point 17
DAV:  14    -0.416759714461E+03   -0.97134E-08   -0.86014E-08  2096   0.353E-03
   1 F= -.41675971E+03 E0= -.41675971E+03  d E =-.223765E-62
  in kB      -9.65157    -9.82762    -9.84199    -0.02772    -0.03832     0.17769
  largest force 4.7 meV/Å
```

The last point's cell, and its atoms' positions in Å and forces in eV/Å, follow. The atoms are in the order 6 Li, 28 O, 1 Na, 8 Cr and 1 Cu.

```
  volume of cell :      566.02
      direct lattice vectors                 reciprocal lattice vectors
     7.374056296  0.005593238  0.006279426     0.135606827  0.000993353  0.003513893
    -0.060801256  8.292516670  0.002183479    -0.000136571  0.120575702  0.052978160
    -0.210028376 -4.066646238  9.254946546    -0.000091976 -0.000029121  0.108035444

 POSITION                                       TOTAL-FORCE (eV/Angst)
 -----------------------------------------------------------------------------------
      2.17917      2.72921      4.89790        -0.000046     -0.001360      0.000246
      0.34390      5.60128      0.14283        -0.000404     -0.000043      0.001661
      1.27114      5.58844      4.42210         0.001628      0.002343      0.001132
      6.75699     -1.37932      9.08383         0.000226      0.000607      0.000037
      4.19082      1.49568      0.18635        -0.001438     -0.001351     -0.001575
      4.97937      1.52066      4.46268         0.002777     -0.003741     -0.000516
      4.44747      1.20584      8.07833         0.000799     -0.000864     -0.000621
      1.17490      2.94169      8.22847         0.000067      0.000822     -0.000134
      1.37372      4.33816      5.97589        -0.000454     -0.000422      0.000784
      2.33432     -1.24613      3.49580        -0.000404      0.000509     -0.000712
      2.66847     -0.58616      6.97111         0.001150      0.001326      0.000425
      6.81166      5.47637      3.60460        -0.000198     -0.000600     -0.000156
      6.82777      4.10571      1.27933         0.000645      0.000804     -0.000895
      3.89604      4.44337      7.88551        -0.000762      0.000240     -0.000134
      3.96665      2.92597      5.70349         0.000711     -0.000424      0.000531
      0.91346      0.77645      2.31141         0.000595     -0.000331      0.000199
      1.08839      1.29022      5.73625        -0.001065     -0.001427     -0.000259
      2.11476      3.98620      3.36534         0.000547      0.000268     -0.000971
      2.07384      5.25223      1.03732        -0.000095      0.000191      0.000959
      6.74785      7.09452      1.08480        -0.000641      0.000044     -0.001153
      0.47057     -2.82936      8.18222         0.000830     -0.000081     -0.000454
      5.02206     -1.32879      8.12070        -0.001263      0.001054      0.000180
      5.11109      0.02402      5.82016        -0.000590     -0.001542      0.001086
      5.88721      2.99032      3.49204        -0.000487     -0.000871     -0.001015
      6.29227      3.57213      6.89571         0.000736      0.000773      0.001884
      3.16673      1.24337      3.76815        -0.000055     -0.002159      0.000756
      3.38984      0.02676      1.43772        -0.000352      0.000037     -0.000021
      0.20462      0.14111      7.93954        -0.000172     -0.000021     -0.000971
      0.35346     -1.24146      5.65912         0.001263      0.001577      0.001430
      4.45141      5.02079      2.30177        -0.001545     -0.000020     -0.001686
      4.78849      5.45977      5.58376         0.000261     -0.000333      0.000184
      5.88062     -0.09584      3.31021         0.000576     -0.000719      0.000016
      5.96568      1.29745      1.03538        -0.000372      0.000726      0.000792
      3.18039      2.87809      1.19516        -0.001986      0.001177     -0.001054
      3.23963      2.65086      9.18689         0.000694      0.000920      0.000001
      0.51623      4.10942      7.33623         0.000166     -0.000049      0.001236
      6.04489      4.35445      2.67527         0.000849      0.000045      0.001687
      4.68534      4.12930      6.51055         0.000039     -0.000213     -0.000838
      2.91196      4.24710      1.97608         0.001313      0.001132      0.000791
      4.33548     -0.15177      7.25532        -0.002313      0.000153     -0.002043
      2.49035      0.17225      2.76930        -0.000136      0.001201      0.000880
      1.04021     -0.07375      6.56744        -0.002591     -0.000028     -0.001129
      6.70287      0.16585      1.91469         0.001353      0.000525     -0.000656
      5.93148     -1.45963      4.72423         0.000149      0.000127      0.000095
 -----------------------------------------------------------------------------------
    total drift:                               -0.002558      0.005437      0.013978
```

This is the unstrained structure of polymorph S64. Reduced by its symmetry, with the conventional cell in Å and degrees and one atom of each site, it is:

```
P1; a 7.374, b 8.293, c 10.111, α 113.7, β 91.2, γ 90.4
Na 0.474 0.806 0.992
Li 0.315 0.588 0.529
Li 0.053 0.683 0.015
Li 0.193 0.908 0.477
Li 0.947 0.314 0.981
Li 0.570 0.190 0.020
Li 0.692 0.419 0.482
Cr 0.100 0.884 0.792
Cr 0.833 0.666 0.288
Cr 0.662 0.842 0.703
Cr 0.406 0.616 0.213
Cr 0.613 0.365 0.783
Cr 0.348 0.167 0.299
Cr 0.164 0.339 0.709
Cr 0.916 0.121 0.206
Cu 0.820 0.073 0.510
O 0.633 0.573 0.872
O 0.191 0.790 0.889
O 0.212 0.839 0.645
O 0.328 0.035 0.377
O 0.386 0.298 0.753
O 0.942 0.850 0.389
O 0.934 0.562 0.137
O 0.560 0.953 0.851
O 0.561 0.654 0.616
O 0.133 0.216 0.250
O 0.169 0.459 0.620
O 0.303 0.659 0.363
O 0.290 0.688 0.112
O 0.926 0.912 0.116
O 0.090 0.092 0.884
O 0.708 0.269 0.877
O 0.714 0.311 0.628
O 0.814 0.545 0.377
O 0.881 0.795 0.744
O 0.444 0.349 0.407
O 0.465 0.079 0.155
O 0.056 0.438 0.858
O 0.067 0.150 0.611
O 0.617 0.727 0.248
O 0.674 0.953 0.603
O 0.809 0.163 0.357
O 0.814 0.210 0.111
O 0.438 0.410 0.129
Na has 5 O at 2.19–2.31 Å; Li has 5 O at 1.96–2.18 Å; Cr has 4 O at 1.59–1.77 Å; Cu has 5 O at 1.95–2.04 Å.
```

Tensors and directions refer to the frame that has x along a and y in the plane of a and b. In it the conventional cell's vectors, in Å, are:

```
a = 7.3741 0.0056 0.0063
b = -0.0608 8.2925 0.0022
c = -0.2100 -4.0666 9.2549
```

### The strained cells

Hooke's law in Voigt's notation is σ = C ε, where the indices 1 to 6 stand for xx, yy, zz, yz, xz and xy, and a shear is the engineering strain, twice the tensor's entry. The symmetry of this cell leaves 21 independent constants. Each strain gives six stresses, and 6 strains fix them all. Each is taken with both signs, and half the difference of the two stresses is used, which cancels the stress at rest and the term of second order. In each run the first point has the atoms carried along by the strain, and the later ones relax them at a fixed cell. The last geometry is calculated again, from its own orbitals, since the stress settles later than the energy. The forces' change between such repeats is their noise, and can take them a little over the limit.

Strain 1 is ε₁ = 1%.

```
point 1
DAV:  18    -0.416715260831E+03    0.14294E-05   -0.64609E-06  3424   0.351E-02
   1 F= -.41671526E+03 E0= -.41671526E+03  d E =-.320480E-46
  in kB     -31.42846   -16.75246   -18.85004     0.08192    -0.04449    -1.16517
  largest force 276.0 meV/Å
point 2
DAV:  15    -0.416743694051E+03    0.12734E-05   -0.21949E-06  2768   0.201E-02
   1 F= -.41674369E+03 E0= -.41674369E+03  d E =-.417499E-35
  in kB     -14.10553   -11.18478   -11.11743     0.15864    -0.21598     0.07405
  largest force 58.7 meV/Å
point 3
DAV:  12    -0.416744725544E+03   -0.21993E-05   -0.55528E-06  3552   0.445E-02
   1 F= -.41674473E+03 E0= -.41674473E+03  d E =-.215431E-33
  in kB     -12.98078   -10.11445   -10.90633     0.01223    -0.19196     0.61812
  largest force 39.8 meV/Å
point 4
DAV:  11    -0.416745835018E+03    0.94063E-06   -0.34908E-06  3072   0.500E-02
   1 F= -.41674584E+03 E0= -.41674584E+03  d E =-.363524E-22
  in kB     -14.22497   -11.02622   -11.41412     0.11600    -0.20073     0.47143
  largest force 12.5 meV/Å
point 5
DAV:  14    -0.416745816879E+03   -0.16182E-06   -0.11083E-06  2240   0.161E-02
   1 F= -.41674582E+03 E0= -.41674582E+03  d E =-.681942E-19
  in kB     -14.60187   -11.28903   -11.67017     0.12887    -0.25287     0.34163
  largest force 16.4 meV/Å
point 6
DAV:  14    -0.416746031139E+03   -0.23633E-06   -0.11684E-06  2216   0.152E-02
   1 F= -.41674603E+03 E0= -.41674603E+03  d E =-.576475E-59
  in kB     -14.27396   -11.10255   -11.56178     0.10259    -0.24843     0.46738
  largest force 6.1 meV/Å
point 7
DAV:  14    -0.416745910989E+03   -0.13907E-06   -0.89124E-07  2216   0.143E-02
   1 F= -.41674591E+03 E0= -.41674591E+03  d E =-.131193E-50
  in kB     -14.06074   -10.97408   -11.39377     0.16908    -0.19503     0.41306
  largest force 12.9 meV/Å
point 8
DAV:  14    -0.416745990390E+03   -0.12993E-06   -0.73572E-07  2216   0.110E-02
   1 F= -.41674599E+03 E0= -.41674599E+03  d E =-.197413E-48
  in kB     -14.23823   -11.10311   -11.48114     0.13001    -0.23236     0.41851
  largest force 6.9 meV/Å
point 9
DAV:  14    -0.416746022362E+03   -0.13955E-06   -0.10107E-06  2216   0.124E-02
   1 F= -.41674602E+03 E0= -.41674602E+03  d E =-.576582E-48
  in kB     -14.20178   -11.05717   -11.48422     0.15169    -0.23858     0.44665
  largest force 7.7 meV/Å
point 10
DAV:  14    -0.416746000427E+03   -0.95024E-07   -0.75795E-07  2216   0.107E-02
   1 F= -.41674600E+03 E0= -.41674600E+03  d E =-.455880E-48
  in kB     -14.11920   -11.04641   -11.45955     0.14779    -0.21334     0.44157
  largest force 6.3 meV/Å
point 11
DAV:  14    -0.416746018738E+03   -0.13756E-06   -0.43996E-07  2168   0.765E-03
   1 F= -.41674602E+03 E0= -.41674602E+03  d E =-.863871E-48
  in kB     -14.15443   -11.07030   -11.45157     0.13881    -0.22653     0.44779
  largest force 4.1 meV/Å
point 12
DAV:  14    -0.416746019197E+03   -0.90367E-08   -0.62688E-08  2120   0.312E-03
   1 F= -.41674602E+03 E0= -.41674602E+03  d E =-.868992E-48
  in kB     -14.15130   -11.06795   -11.45013     0.13880    -0.22779     0.44813
  largest force 3.7 meV/Å
```

The last point's cell, positions and forces are:

```
  volume of cell :      571.68
      direct lattice vectors                 reciprocal lattice vectors
     7.447796900  0.005593200  0.006279400     0.134264185  0.000993353  0.003513894
    -0.061409300  8.292516700  0.002183500    -0.000135218  0.120575702  0.052978160
    -0.212128700 -4.066646200  9.254946500    -0.000091065 -0.000029121  0.108035444

 POSITION                                       TOTAL-FORCE (eV/Angst)
 -----------------------------------------------------------------------------------
      2.21187      2.73318      4.90330         0.002393     -0.002185     -0.000096
      0.37703      5.60069      0.15567        -0.000509      0.002418     -0.000230
      1.27583      5.59031      4.41804        -0.000119     -0.000040      0.000286
      6.80334     -1.36924      9.07580         0.000430      0.001634     -0.000674
      4.25063      1.48727      0.20388         0.000864     -0.000053     -0.000067
      5.01865      1.51481      4.45427         0.001583      0.000566     -0.003331
      4.43294      1.20794      8.05544        -0.000386     -0.000526      0.000250
      1.16178      2.95180      8.23413         0.000160     -0.000415      0.000370
      1.36552      4.33223      5.97236        -0.001212     -0.000753     -0.000413
      2.33253     -1.24155      3.48332         0.000271      0.000558      0.000385
      2.68934     -0.62134      6.96139        -0.000081     -0.000271     -0.000356
      6.87244      5.46803      3.61289        -0.000031     -0.000820      0.000460
      6.88699      4.11644      1.27878        -0.000415      0.000335     -0.000774
      3.96690      4.43795      7.88905        -0.001018      0.000298     -0.001135
      4.00732      2.93965      5.69169         0.000137     -0.000194     -0.000131
      0.92996      0.79812      2.31289        -0.000502      0.000811      0.000756
      1.13235      1.28776      5.75414         0.000096      0.000031     -0.000027
      2.16413      3.99769      3.37185         0.000444     -0.000608      0.000130
      2.11620      5.24392      1.03476        -0.000052     -0.000994      0.000283
      6.85486      7.09549      1.11065        -0.000199      0.001342     -0.001379
      0.42468     -2.83157      8.15700        -0.000056      0.000497     -0.000538
      5.05423     -1.31336      8.13584        -0.000133     -0.000386     -0.000076
      5.14030      0.01413      5.82015         0.000599      0.000248     -0.000082
      5.93049      2.99041      3.47946         0.000593     -0.000466     -0.000010
      6.35258      3.54344      6.87623        -0.000041      0.000181      0.000988
      3.19490      1.23446      3.77158         0.000126     -0.000517     -0.000389
      3.40824      0.02877      1.43514        -0.001380     -0.000224     -0.000703
      0.22965      0.13377      7.94565         0.000837     -0.000191      0.000678
      0.35634     -1.23041      5.65282         0.000630      0.000288     -0.000040
      4.50341      5.02964      2.30315        -0.000829      0.000333      0.000963
      4.86290      5.46184      5.59566         0.000411     -0.000964      0.000251
      5.97003     -0.08622      3.32216        -0.000768     -0.001228     -0.001162
      6.03917      1.28531      1.03503         0.000250      0.000229      0.001024
      3.23782      2.87843      1.21298         0.000811      0.000083      0.000336
      3.23234      2.66435      9.16105        -0.000677     -0.000192     -0.000427
      0.49482      4.10199      7.32436        -0.001142      0.000105      0.000888
      6.09813      4.35980      2.67316         0.000221     -0.000138      0.001695
      4.74702      4.12334      6.50857        -0.001403     -0.000358      0.001664
      2.96288      4.25264      1.98209         0.000316      0.000336      0.000277
      4.35191     -0.16106      7.24907         0.000218      0.000625     -0.000343
      2.50532      0.17879      2.76499        -0.000814     -0.000920      0.000978
      1.06325     -0.08321      6.57185         0.000746      0.000018     -0.000728
      6.79325      0.17307      1.92589        -0.000853      0.001470      0.000455
      6.00158     -1.45668      4.73280         0.000483      0.000039     -0.000007
 -----------------------------------------------------------------------------------
    total drift:                                0.007201      0.036511     -0.001570
```

Strain 1 reversed is ε₁ = −1%.

```
point 1
DAV:  38    -0.416725677272E+03    0.20176E-05   -0.67820E-06  3544   0.218E-02
   1 F= -.41672568E+03 E0= -.41672568E+03  d E =-.837142E-14
  in kB      13.93396    -2.36021    -0.12613    -0.08635     0.03109     1.81756
  largest force 317.0 meV/Å
point 2
DAV:  15    -0.416753767503E+03    0.76792E-06   -0.84615E-06  3480   0.289E-02
   1 F= -.41675377E+03 E0= -.41675377E+03  d E =-.315409E-21
  in kB      -5.23374   -10.01189    -9.65574    -0.01356     0.07203     0.17152
  largest force 80.4 meV/Å
point 3
DAV:  13    -0.416752395788E+03   -0.73273E-06   -0.62677E-06  3856   0.549E-02
   1 F= -.41675240E+03 E0= -.41675240E+03  d E =-.297118E-16
  in kB      -5.51272    -8.31112    -7.73820     0.04086     0.13899    -0.04774
  largest force 64.3 meV/Å
point 4
DAV:  12    -0.416756633175E+03   -0.16756E-05   -0.81659E-06  3912   0.538E-02
   1 F= -.41675663E+03 E0= -.41675663E+03  d E =-.749564E-16
  in kB      -4.32956    -8.19672    -7.83105    -0.18465    -0.00092     0.07554
  largest force 13.4 meV/Å
point 5
DAV:  14    -0.416756743974E+03    0.13063E-06   -0.23275E-06  2240   0.264E-02
   1 F= -.41675674E+03 E0= -.41675674E+03  d E =-.213731E-15
  in kB      -4.50962    -8.18547    -7.87134    -0.07099    -0.08868    -0.05649
  largest force 18.5 meV/Å
point 6
DAV:  14    -0.416757261839E+03   -0.40510E-06   -0.98256E-07  2216   0.133E-02
   1 F= -.41675726E+03 E0= -.41675726E+03  d E =-.361443E-15
  in kB      -4.68413    -8.40926    -8.01769    -0.14105    -0.05864    -0.07690
  largest force 12.1 meV/Å
point 7
DAV:  14    -0.416757325857E+03   -0.17202E-06   -0.10811E-06  2216   0.145E-02
   1 F= -.41675733E+03 E0= -.41675733E+03  d E =-.433007E-15
  in kB      -4.87385    -8.53864    -8.22153    -0.18998    -0.09605    -0.10948
  largest force 11.1 meV/Å
point 8
DAV:  14    -0.416757348817E+03   -0.18565E-06   -0.76977E-07  2216   0.113E-02
   1 F= -.41675735E+03 E0= -.41675735E+03  d E =-.501936E-15
  in kB      -4.77101    -8.36728    -8.12141    -0.12766    -0.04192    -0.10413
  largest force 8.4 meV/Å
point 9
DAV:  14    -0.416757484538E+03   -0.13589E-06   -0.72701E-07  2216   0.102E-02
   1 F= -.41675748E+03 E0= -.41675748E+03  d E =-.644001E-15
  in kB      -4.87515    -8.49012    -8.13949    -0.18517    -0.08001    -0.13035
  largest force 4.7 meV/Å
point 10
DAV:  14    -0.416757485001E+03   -0.93642E-08   -0.83432E-08  2120   0.363E-03
   1 F= -.41675749E+03 E0= -.41675749E+03  d E =-.648194E-15
  in kB      -4.86488    -8.47609    -8.12524    -0.18075    -0.07890    -0.13117
  largest force 4.5 meV/Å
```

The last point's cell, positions and forces are:

```
  volume of cell :      560.36
      direct lattice vectors                 reciprocal lattice vectors
     7.300315700  0.005593200  0.006279400     0.136976594  0.000993354  0.003513894
    -0.060193300  8.292516700  0.002183500    -0.000137950  0.120575702  0.052978160
    -0.207928100 -4.066646200  9.254946500    -0.000092905 -0.000029121  0.108035444

 POSITION                                       TOTAL-FORCE (eV/Angst)
 -----------------------------------------------------------------------------------
      2.14914      2.72186      4.88366         0.000177     -0.001165     -0.000378
      0.32254      5.61515      0.12977         0.000122      0.004525     -0.000488
      1.27482      5.59572      4.43759         0.000927      0.000225      0.000274
      6.71351     -1.38288      9.09189        -0.000338      0.000608     -0.000324
      4.11871      1.49718      0.17496         0.002174     -0.000736     -0.000342
      4.94731      1.51939      4.47860         0.001798     -0.000067      0.002888
      4.45970      1.19857      8.10170        -0.000966      0.000980     -0.000198
      1.17889      2.93287      8.22081         0.000775     -0.000254     -0.000502
      1.38334      4.34442      5.97937        -0.001252      0.000495     -0.000375
      2.33600     -1.24517      3.51263         0.000944      0.001371     -0.001998
      2.64391     -0.55462      6.98634        -0.001560     -0.001225     -0.001372
      6.75418      5.48146      3.60135         0.000766     -0.000530     -0.001213
      6.78049      4.09432      1.28387        -0.000235      0.001071     -0.000303
      3.82431      4.44943      7.87928         0.000389      0.000320     -0.000219
      3.92510      2.90733      5.71662        -0.001122     -0.000465      0.001186
      0.89606      0.75769      2.31112         0.000709     -0.000377      0.001371
      1.04878      1.29014      5.71580         0.000201      0.000040     -0.000404
      2.07064      3.98106      3.35967        -0.000653     -0.000867     -0.000911
      2.03894      5.27096      1.04331        -0.000215     -0.000389      0.000735
      6.64170      7.09468      1.06289         0.000014      0.000435     -0.001110
      0.51266     -2.82482      8.20411         0.000369     -0.000958     -0.000070
      4.98638     -1.34815      8.10971        -0.000731      0.000117     -0.000198
      5.07668      0.02571      5.82215        -0.000655     -0.001415      0.000203
      5.85136      2.98521      3.50568        -0.000435     -0.000567      0.000673
      6.23011      3.60580      6.90794         0.000762      0.000971      0.000684
      3.14460      1.25587      3.75564        -0.000038     -0.002632      0.000643
      3.36419      0.01875      1.43413         0.000852      0.000966      0.001766
      0.17881      0.15416      7.93359        -0.000251      0.000132     -0.000770
      0.34833     -1.25277      5.66956         0.000177     -0.000605     -0.000947
      4.40732      5.00362      2.29831        -0.001282      0.000046      0.000002
      4.70524      5.45506      5.56494        -0.000931      0.000484     -0.000772
      5.79365     -0.10595      3.30300         0.000299     -0.001355     -0.001138
      5.88783      1.30820      1.03897         0.001012      0.001965      0.000592
      3.11296      2.87984      1.17312        -0.001747      0.000422      0.000104
      3.23677      2.64093      9.19291         0.000366     -0.000522      0.001836
      0.53400      4.11979      7.34478        -0.000799      0.000546      0.000241
      5.99968      4.34493      2.67979        -0.001384     -0.000958     -0.000222
      4.61992      4.13470      6.50852        -0.001184      0.000260      0.001734
      2.86406      4.24437      1.96912        -0.000520      0.001386      0.000051
      4.31577     -0.14821      7.26484         0.000673     -0.001210     -0.000938
      2.47479      0.16748      2.77143         0.001642     -0.000342      0.000365
      1.01646     -0.06408      6.56424        -0.000244      0.000595      0.000265
      6.61150      0.15986      1.90636         0.002452     -0.000636      0.000025
      5.86022     -1.46697      4.71693        -0.001059     -0.000686     -0.000446
 -----------------------------------------------------------------------------------
    total drift:                                0.018317      0.031340      0.023946
```

Strain 2 is ε₂ = 1%.

```
point 1
DAV:  38    -0.416703805803E+03    0.20422E-05   -0.20373E-05  3704   0.420E-02
   1 F= -.41670381E+03 E0= -.41670381E+03  d E =-.607915E-16
  in kB     -16.08148   -37.21303   -21.27556    -0.13714    -0.00881    -0.94816
  largest force 547.1 meV/Å
point 2
DAV:  14    -0.416741101289E+03   -0.16573E-05   -0.33230E-06  2384   0.326E-02
   1 F= -.41674110E+03 E0= -.41674110E+03  d E =-.286798E-52
  in kB     -10.60454   -16.05998   -12.54330    -0.00690     0.12624     0.25262
  largest force 24.0 meV/Å
point 3
DAV:  12    -0.416741092916E+03    0.17893E-06   -0.28290E-06  2720   0.296E-02
   1 F= -.41674109E+03 E0= -.41674109E+03  d E =-.367259E-51
  in kB     -10.66255   -16.37199   -12.72105    -0.12737    -0.02640     0.67615
  largest force 21.2 meV/Å
point 4
DAV:  11    -0.416741505592E+03    0.81914E-06   -0.16089E-06  2480   0.292E-02
   1 F= -.41674151E+03 E0= -.41674151E+03  d E =-.931985E-51
  in kB     -10.84100   -16.89337   -13.02894    -0.00482     0.05324     0.58121
  largest force 9.2 meV/Å
point 5
DAV:  14    -0.416741458566E+03   -0.22536E-06   -0.11300E-06  2216   0.147E-02
   1 F= -.41674146E+03 E0= -.41674146E+03  d E =-.582283E-50
  in kB     -11.06519   -17.01760   -13.20748    -0.05904     0.07185     0.43952
  largest force 19.9 meV/Å
point 6
DAV:  14    -0.416741516129E+03   -0.19982E-06   -0.10158E-06  2216   0.127E-02
   1 F= -.41674152E+03 E0= -.41674152E+03  d E =-.630980E-50
  in kB     -10.88633   -16.84854   -13.05125    -0.05414     0.05868     0.53054
  largest force 7.9 meV/Å
point 7
DAV:  14    -0.416741491992E+03   -0.11961E-06   -0.81489E-07  2192   0.130E-02
   1 F= -.41674149E+03 E0= -.41674149E+03  d E =-.119670E-50
  in kB     -10.86943   -16.79509   -13.00467    -0.02281     0.07883     0.55226
  largest force 16.8 meV/Å
point 8
DAV:  14    -0.416741561449E+03   -0.24309E-07   -0.82453E-07  2168   0.126E-02
   1 F= -.41674156E+03 E0= -.41674156E+03  d E =-.369193E-50
  in kB     -10.92118   -16.88045   -13.06903    -0.04790     0.05322     0.50829
  largest force 11.0 meV/Å
point 9
DAV:  14    -0.416741562008E+03   -0.99571E-07   -0.87444E-07  2168   0.108E-02
   1 F= -.41674156E+03 E0= -.41674156E+03  d E =-.477852E-50
  in kB     -10.90224   -16.83302   -13.03496    -0.00932     0.07819     0.49610
  largest force 8.0 meV/Å
point 10
DAV:  14    -0.416741537035E+03   -0.11460E-06   -0.81524E-07  2216   0.105E-02
   1 F= -.41674154E+03 E0= -.41674154E+03  d E =-.154817E-50
  in kB     -10.86904   -16.80193   -13.00675    -0.02833     0.07892     0.53438
  largest force 9.5 meV/Å
point 11
DAV:  14    -0.416741575799E+03   -0.11355E-06   -0.68502E-07  2216   0.946E-03
   1 F= -.41674158E+03 E0= -.41674158E+03  d E =-.337702E-50
  in kB     -10.88547   -16.83640   -13.02077    -0.02833     0.06994     0.52097
  largest force 6.5 meV/Å
point 12
DAV:  14    -0.416741557247E+03   -0.68590E-07   -0.74921E-07  2216   0.938E-03
   1 F= -.41674156E+03 E0= -.41674156E+03  d E =-.241276E-50
  in kB     -10.86027   -16.80764   -13.00576    -0.01910     0.07048     0.51056
  largest force 7.1 meV/Å
point 13
DAV:  14    -0.416741565868E+03   -0.96028E-07   -0.96984E-07  2192   0.102E-02
   1 F= -.41674157E+03 E0= -.41674157E+03  d E =-.299096E-50
  in kB     -10.86362   -16.81210   -13.00477    -0.01047     0.08777     0.52185
  largest force 6.9 meV/Å
point 14
DAV:  14    -0.416741529073E+03   -0.59787E-07   -0.74237E-07  2216   0.101E-02
   1 F= -.41674153E+03 E0= -.41674153E+03  d E =-.196488E-50
  in kB     -10.85946   -16.80250   -12.97906     0.02037     0.09787     0.54898
  largest force 3.6 meV/Å
point 15
DAV:  14    -0.416741529443E+03   -0.96479E-08   -0.97033E-08  2120   0.373E-03
   1 F= -.41674153E+03 E0= -.41674153E+03  d E =-.195342E-50
  in kB     -10.85575   -16.79486   -12.97245     0.01745     0.09587     0.54780
  largest force 4.2 meV/Å
```

The last point's cell, positions and forces are:

```
  volume of cell :      571.68
      direct lattice vectors                 reciprocal lattice vectors
     7.374056300  0.005649100  0.006279400     0.135606827  0.000983518  0.003513894
    -0.060801300  8.375441900  0.002183500    -0.000136570  0.119381882  0.052978160
    -0.210028400 -4.107312700  9.254946500    -0.000091976 -0.000028833  0.108035444

 POSITION                                       TOTAL-FORCE (eV/Angst)
 -----------------------------------------------------------------------------------
      2.17405      2.75399      4.89297        -0.000365      0.002958      0.000085
      0.36213      5.65828      0.14689        -0.000005      0.000718     -0.003372
      1.27466      5.64602      4.42012        -0.000294      0.000274     -0.000021
      6.75849     -1.39012      9.08575         0.000247     -0.000575      0.001453
      4.18876      1.51624      0.18661        -0.000917     -0.001541     -0.000174
      4.98187      1.53397      4.46577        -0.000201      0.000181      0.000158
      4.40659      1.20376      8.06436         0.001627     -0.000495      0.000532
      1.17130      2.98713      8.22839        -0.000697     -0.000806     -0.000043
      1.35744      4.37889      5.96988         0.000887     -0.000014      0.000355
      2.34133     -1.24261      3.50077         0.000028     -0.001479     -0.002051
      2.66250     -0.62014      6.96453         0.002270      0.003544     -0.000382
      6.81150      5.52563      3.60828        -0.000228      0.000353     -0.000204
      6.83687      4.14914      1.28544         0.001874     -0.000685      0.001898
      3.89203      4.49859      7.88109         0.000511     -0.000403      0.000135
      3.96383      2.98307      5.69428        -0.000109     -0.000477      0.000752
      0.91162      0.77444      2.31953        -0.000873     -0.000600      0.001075
      1.10644      1.28679      5.74277         0.000273     -0.000847      0.001015
      2.11413      4.03097      3.35956         0.001310      0.000033     -0.000594
      2.09398      5.30361      1.03230        -0.001174     -0.000167      0.001848
      6.75525      7.17388      1.08317        -0.000267     -0.001094      0.000255
      0.46222     -2.86366      8.17652         0.000860      0.000400      0.000570
      5.01843     -1.32740      8.13032        -0.001581      0.002838     -0.000284
      5.09922      0.01434      5.81861         0.001971      0.000160      0.001368
      5.90556      3.02538      3.50108        -0.000614      0.001057     -0.000648
      6.28331      3.61233      6.90381        -0.000883      0.000950     -0.001422
      3.16893      1.25456      3.76570        -0.000780     -0.001781      0.001042
      3.38383      0.03297      1.43531        -0.000546      0.001697     -0.000735
      0.21179      0.13868      7.94270         0.000327     -0.001646      0.000065
      0.34444     -1.24158      5.65552         0.000620     -0.000119     -0.000204
      4.45913      5.04909      2.31198         0.000554     -0.000301     -0.003328
      4.80022      5.51722      5.58749        -0.001289      0.000916     -0.000560
      5.88046     -0.10709      3.30916        -0.000863     -0.000163      0.000010
      5.96725      1.29699      1.03807         0.000530     -0.000247      0.000687
      3.17952      2.91514      1.19334        -0.001162     -0.000005     -0.000632
      3.24350      2.69134      9.18099         0.000927     -0.000300      0.000748
      0.50858      4.15393      7.33669        -0.000988     -0.000910     -0.000349
      6.05557      4.39149      2.68416        -0.001382      0.001116     -0.001283
      4.68349      4.18259      6.50721         0.001403     -0.002067      0.000595
      2.91824      4.28680      1.97278        -0.001661      0.000272      0.001003
      4.32248     -0.16300      7.25324        -0.003062     -0.002678     -0.000235
      2.49193      0.17630      2.77290         0.001099      0.000751     -0.000626
      1.04073     -0.08144      6.56649         0.000915     -0.000129      0.000795
      6.70367      0.16121      1.91467         0.000834      0.002036     -0.000361
      5.92631     -1.47625      4.71977         0.000870     -0.000721      0.001063
 -----------------------------------------------------------------------------------
    total drift:                                0.004978     -0.009880      0.005929
```

Strain 2 reversed is ε₂ = −1%.

```
point 1
DAV:  23    -0.416715588331E+03    0.22943E-06   -0.15261E-06  2216   0.157E-02
   1 F= -.41671559E+03 E0= -.41671559E+03  d E =-.323671E-39
  in kB      -2.41846    19.41232     2.88483     0.10836    -0.05370     1.35937
  largest force 582.5 meV/Å
point 2
DAV:  12    -0.416751686990E+03    0.55846E-06   -0.17483E-05  5088   0.765E-02
   1 F= -.41675169E+03 E0= -.41675169E+03  d E =-.925337E-13
  in kB      -9.37038    -2.92933    -7.41573     0.00692    -0.26612    -0.06683
  largest force 68.5 meV/Å
point 3
DAV:  12    -0.416751148767E+03   -0.32430E-06   -0.28327E-06  3120   0.389E-02
   1 F= -.41675115E+03 E0= -.41675115E+03  d E =-.767398E-18
  in kB      -8.21046    -2.76141    -6.16200    -0.03399     0.00126    -0.42899
  largest force 49.9 meV/Å
point 4
DAV:  12    -0.416752840772E+03    0.19960E-05   -0.34872E-06  2864   0.365E-02
   1 F= -.41675284E+03 E0= -.41675284E+03  d E =-.288793E-15
  in kB      -8.49731    -2.36398    -6.44201    -0.03876    -0.22580    -0.33346
  largest force 12.6 meV/Å
point 5
DAV:  14    -0.416752271792E+03   -0.55842E-06   -0.16190E-06  2240   0.182E-02
   1 F= -.41675227E+03 E0= -.41675227E+03  d E =-.259153E-14
  in kB      -7.84095    -2.18563    -6.01299    -0.01924     0.00575    -0.33426
  largest force 24.8 meV/Å
point 6
DAV:  14    -0.416752930081E+03   -0.12043E-06   -0.11628E-06  2240   0.174E-02
   1 F= -.41675293E+03 E0= -.41675293E+03  d E =-.248133E-14
  in kB      -8.32461    -2.33326    -6.37700    -0.01911    -0.16371    -0.25879
  largest force 4.8 meV/Å
point 7
DAV:  14    -0.416752714926E+03   -0.22562E-06   -0.11695E-06  2216   0.147E-02
   1 F= -.41675271E+03 E0= -.41675271E+03  d E =-.269774E-14
  in kB      -8.14890    -2.30635    -6.34974    -0.01384    -0.05618    -0.24571
  largest force 9.5 meV/Å
point 8
DAV:  14    -0.416752914154E+03   -0.18987E-06   -0.10163E-06  2216   0.143E-02
   1 F= -.41675291E+03 E0= -.41675291E+03  d E =-.237840E-14
  in kB      -8.26659    -2.34612    -6.37653    -0.01668    -0.13793    -0.25065
  largest force 4.9 meV/Å
point 9
DAV:  14    -0.416752846727E+03   -0.11122E-06   -0.80184E-07  2216   0.109E-02
   1 F= -.41675285E+03 E0= -.41675285E+03  d E =-.283307E-14
  in kB      -8.28480    -2.44312    -6.46771    -0.03019    -0.10926    -0.23977
  largest force 8.4 meV/Å
point 10
DAV:  14    -0.416752901555E+03   -0.10478E-06   -0.83190E-07  2144   0.112E-02
   1 F= -.41675290E+03 E0= -.41675290E+03  d E =-.238751E-14
  in kB      -8.27158    -2.39028    -6.41125    -0.01261    -0.12214    -0.25143
  largest force 6.1 meV/Å
point 11
DAV:  14    -0.416752881497E+03   -0.76630E-07   -0.76878E-07  2216   0.110E-02
   1 F= -.41675288E+03 E0= -.41675288E+03  d E =-.293215E-14
  in kB      -8.22817    -2.35542    -6.35414    -0.03012    -0.15177    -0.22760
  largest force 7.4 meV/Å
point 12
DAV:  14    -0.416752923245E+03   -0.73087E-07   -0.64520E-07  2168   0.103E-02
   1 F= -.41675292E+03 E0= -.41675292E+03  d E =-.291381E-14
  in kB      -8.32361    -2.39775    -6.43199    -0.03152    -0.12753    -0.26580
  largest force 5.3 meV/Å
point 13
DAV:  14    -0.416752923670E+03   -0.84692E-08   -0.73825E-08  2072   0.336E-03
   1 F= -.41675292E+03 E0= -.41675292E+03  d E =-.295144E-14
  in kB      -8.32730    -2.40244    -6.43574    -0.02630    -0.12455    -0.26554
  largest force 5.0 meV/Å
```

The last point's cell, positions and forces are:

```
  volume of cell :      560.36
      direct lattice vectors                 reciprocal lattice vectors
     7.374056300  0.005537300  0.006279400     0.135606827  0.001003387  0.003513894
    -0.060801300  8.209591500  0.002183500    -0.000136571  0.121793638  0.052978160
    -0.210028400 -4.025979700  9.254946500    -0.000091976 -0.000029415  0.108035444

 POSITION                                       TOTAL-FORCE (eV/Angst)
 -----------------------------------------------------------------------------------
      2.18631      2.69674      4.90305        -0.001009     -0.000369     -0.000468
      0.33550      5.55002      0.14091         0.000400     -0.000840      0.001436
      1.27052      5.52417      4.42666         0.000542      0.000286      0.000046
      6.75211     -1.36468      9.07406        -0.000542     -0.000276      0.000043
      4.19101      1.47572      0.18456         0.001199     -0.000833      0.000901
      4.97915      1.50018      4.45819        -0.001208     -0.001007      0.000507
      4.48758      1.20826      8.08832         0.000214     -0.000307      0.000516
      1.18239      2.89809      8.23072        -0.000537      0.000088     -0.000330
      1.38950      4.29568      5.98357         0.000808     -0.000056     -0.000143
      2.32235     -1.24812      3.49268         0.000177      0.000184      0.000405
      2.66976     -0.54795      6.97709         0.000106      0.000246      0.000769
      6.81434      5.42417      3.60115        -0.000787      0.000817     -0.000700
      6.81932      4.06400      1.27143        -0.000306     -0.000306     -0.000369
      3.89595      4.39022      7.88824        -0.000280     -0.000095      0.000661
      3.97209      2.86789      5.71391        -0.000852     -0.000681      0.000134
      0.91680      0.78219      2.30106         0.001349      0.000002      0.000356
      1.06181      1.29179      5.72366         0.000540      0.000450     -0.000087
      2.11607      3.93975      3.37224         0.000361     -0.000421     -0.000404
      2.05707      5.20421      1.04547         0.000051     -0.000007     -0.000195
      6.74209      7.01875      1.08466         0.000690     -0.001261      0.000567
      0.48345     -2.79280      8.19007         0.000307      0.000759     -0.000069
      5.01976     -1.32997      8.11087        -0.000311     -0.001070      0.000139
      5.11930      0.02931      5.81993         0.000122     -0.000275      0.000363
      5.87100      2.95266      3.48032        -0.000342      0.000025      0.000057
      6.30102      3.53490      6.89587         0.000812      0.000311      0.000072
      3.16533      1.23094      3.77218         0.000321      0.000810     -0.000027
      3.39707      0.01812      1.44279        -0.000207     -0.000069     -0.000804
      0.19305      0.14790      7.93492        -0.000303      0.000182     -0.000155
      0.35868     -1.24387      5.66614         0.000321     -0.000460     -0.000685
      4.44469      4.99074      2.29384        -0.001002     -0.000080      0.000279
      4.77805      5.40042      5.57897        -0.000082      0.000329      0.000714
      5.88428     -0.08519      3.31158         0.000738      0.000582      0.000603
      5.96250      1.29950      1.03352         0.000476     -0.000078     -0.000309
      3.17921      2.84203      1.19597         0.000863      0.000258     -0.000376
      3.24134      2.61198      9.19122        -0.002545      0.001512     -0.003515
      0.52551      4.06629      7.33890        -0.000435      0.000265     -0.000281
      6.03607      4.31603      2.66569         0.003930     -0.002078      0.002255
      4.68756      4.07614      6.51517        -0.001827      0.000283     -0.002853
      2.90653      4.20738      1.98090         0.001721      0.001886      0.000058
      4.34447     -0.14041      7.25569        -0.001079      0.000901      0.000135
      2.48806      0.16848      2.76653        -0.000975      0.000635     -0.001051
      1.03460     -0.06493      6.56712        -0.000727      0.001400      0.001343
      6.70345      0.17313      1.91420        -0.001350     -0.001657      0.000191
      5.93687     -1.44562      4.72694         0.000659      0.000017      0.000268
 -----------------------------------------------------------------------------------
    total drift:                                0.008887      0.009676     -0.001499
```

Strain 3 is ε₃ = 1%.

```
point 1
DAV:  17    -0.416708784052E+03    0.92793E-06   -0.29250E-06  2576   0.267E-02
   1 F= -.41670878E+03 E0= -.41670878E+03  d E =-.916106E-13
  in kB     -18.35684   -21.59306   -34.78235     0.03800    -0.09212     5.25991
  largest force 463.5 meV/Å
point 2
DAV:  13    -0.416738646324E+03    0.11630E-05   -0.73637E-06  3920   0.678E-02
   1 F= -.41673865E+03 E0= -.41673865E+03  d E =-.445986E-58
  in kB     -10.42783   -12.87480   -16.10174     0.09302    -0.05890     1.53743
  largest force 70.7 meV/Å
point 3
DAV:  12    -0.416739704652E+03    0.15202E-05   -0.76994E-06  4056   0.506E-02
   1 F= -.41673970E+03 E0= -.41673970E+03  d E =-.170173E-55
  in kB     -10.71499   -11.83024   -16.21402     0.04271     0.01381     1.49259
  largest force 50.9 meV/Å
point 4
DAV:  11    -0.416740704378E+03    0.21317E-05   -0.26902E-06  3016   0.412E-02
   1 F= -.41674070E+03 E0= -.41674070E+03  d E =-.271277E-53
  in kB     -11.15017   -12.90162   -17.46842     0.12613     0.01721     1.74066
  largest force 10.4 meV/Å
point 5
DAV:  14    -0.416740609383E+03   -0.84765E-07   -0.10072E-06  2216   0.143E-02
   1 F= -.41674061E+03 E0= -.41674061E+03  d E =-.223954E-53
  in kB     -11.41520   -13.26170   -17.70088     0.05066    -0.00251     1.75143
  largest force 11.8 meV/Å
point 6
DAV:  14    -0.416740780720E+03   -0.27897E-06   -0.99304E-07  2216   0.137E-02
   1 F= -.41674078E+03 E0= -.41674078E+03  d E =-.463958E-53
  in kB     -11.31163   -13.02400   -17.45148     0.08850     0.02150     1.72035
  largest force 5.5 meV/Å
point 7
DAV:  14    -0.416740756542E+03   -0.99099E-07   -0.84538E-07  2216   0.119E-02
   1 F= -.41674076E+03 E0= -.41674076E+03  d E =-.188414E-53
  in kB     -11.16293   -12.96747   -17.33307     0.13049     0.04550     1.63974
  largest force 6.8 meV/Å
point 8
DAV:  14    -0.416740766537E+03   -0.10116E-06   -0.66929E-07  2192   0.960E-03
   1 F= -.41674077E+03 E0= -.41674077E+03  d E =-.445804E-53
  in kB     -11.24761   -13.05505   -17.42592     0.07998     0.03741     1.70393
  largest force 4.5 meV/Å
point 9
DAV:  14    -0.416740800350E+03   -0.20770E-06   -0.10279E-06  2216   0.119E-02
   1 F= -.41674080E+03 E0= -.41674080E+03  d E =-.294797E-53
  in kB     -11.25194   -13.02591   -17.42636     0.12921     0.05220     1.70167
  largest force 4.5 meV/Å
point 10
DAV:  14    -0.416740801152E+03   -0.12617E-07   -0.12783E-07  2120   0.445E-03
   1 F= -.41674080E+03 E0= -.41674080E+03  d E =-.298085E-53
  in kB     -11.27466   -13.04715   -17.44630     0.12480     0.04869     1.69937
  largest force 4.5 meV/Å
```

The last point's cell, positions and forces are:

```
  volume of cell :      571.68
      direct lattice vectors                 reciprocal lattice vectors
     7.374056300  0.005593200  0.006342200     0.135606827  0.000993353  0.003479103
    -0.060801300  8.292516700  0.002205300    -0.000136570  0.120575702  0.052453623
    -0.210028400 -4.066646200  9.347496000    -0.000091976 -0.000029121  0.106965786

 POSITION                                       TOTAL-FORCE (eV/Angst)
 -----------------------------------------------------------------------------------
      2.17932      2.73046      4.94429         0.001400     -0.004300     -0.000482
      0.36821      5.60287      0.14930        -0.000295      0.000134     -0.000163
      1.27152      5.58547      4.47034        -0.000152      0.000300     -0.000269
      6.75427     -1.37675      9.17165         0.000205     -0.000736     -0.000011
      4.18731      1.49848      0.19231         0.000588      0.001294      0.000438
      4.97801      1.51853      4.50548        -0.001768      0.001272      0.000979
      4.39887      1.21004      8.12064        -0.000977     -0.000867     -0.000588
      1.17339      2.94365      8.30196        -0.000356      0.001439     -0.000362
      1.36063      4.33155      6.03586        -0.000785     -0.000398      0.000354
      2.31849     -1.23707      3.52449        -0.000398     -0.000211     -0.000470
      2.66778     -0.62624      7.02492         0.000073     -0.000744     -0.001038
      6.81300      5.47160      3.64121        -0.000225      0.000357     -0.000954
      6.83563      4.10918      1.30211        -0.000302     -0.000202      0.000450
      3.89819      4.44581      7.95322         0.000812     -0.000279     -0.000505
      3.96605      2.94024      5.75278         0.000054      0.001193      0.000627
      0.90690      0.79320      2.34522         0.000139      0.000182     -0.000865
      1.11158      1.28195      5.81245         0.000152      0.000381      0.001079
      2.12437      3.99370      3.39807        -0.000101     -0.000080     -0.000652
      2.08560      5.26271      1.06489         0.000140     -0.000283      0.000666
      6.77076      7.09518      1.11821        -0.000344      0.001013      0.000503
      0.45370     -2.83306      8.24213        -0.000468     -0.000510     -0.000634
      5.02201     -1.31334      8.20334        -0.000479      0.001206     -0.001241
      5.10515      0.01958      5.87852        -0.000547     -0.000261      0.001342
      5.89013      2.98551      3.51269        -0.000648      0.000078     -0.000108
      6.28738      3.55387      6.96765        -0.000025     -0.001205      0.000198
      3.16797      1.24624      3.79484        -0.000762     -0.000939      0.000272
      3.37442      0.02760      1.45784        -0.000291      0.001059      0.000799
      0.22142      0.13637      8.01858         0.000914     -0.000150     -0.000836
      0.34329     -1.23928      5.72236         0.001163      0.001355     -0.000906
      4.46035      5.02117      2.32984         0.000098      0.000487      0.000509
      4.80994      5.46480      5.65788         0.000405     -0.000559      0.000897
      5.88046     -0.10153      3.34078         0.001186      0.001267     -0.001252
      5.96125      1.28735      1.05180         0.000862     -0.000424      0.000113
      3.18282      2.88411      1.22239         0.000216      0.000264      0.000152
      3.23506      2.66457      9.27609         0.000134      0.000352     -0.000010
      0.50943      4.10314      7.40161         0.000582      0.000081      0.000216
      6.05354      4.35269      2.70121        -0.001175      0.001430      0.000312
      4.68766      4.13060      6.57680        -0.000250      0.000735     -0.000927
      2.91836      4.25319      2.00523        -0.002184      0.000234     -0.000367
      4.32577     -0.15905      7.31306         0.002197      0.000227      0.001246
      2.48339      0.17925      2.79596         0.000699     -0.000151     -0.001283
      1.04391     -0.08495      6.63750         0.000917     -0.001542      0.001582
      6.70277      0.16679      1.94398        -0.000639     -0.001342      0.000163
      5.93352     -1.45737      4.76563         0.000233     -0.001156      0.001023
 -----------------------------------------------------------------------------------
    total drift:                                0.009927      0.013155      0.024362
```

Strain 3 reversed is ε₃ = −1%.

```
point 1
DAV:  20    -0.416720469859E+03    0.53216E-06   -0.17999E-06  2960   0.298E-02
   1 F= -.41672047E+03 E0= -.41672047E+03  d E =-.857144E-28
  in kB      -0.48226     2.47431    16.10167    -0.09211     0.04127    -5.47102
  largest force 495.1 meV/Å
point 2
DAV:  15    -0.416748415791E+03    0.48131E-06   -0.28746E-06  2720   0.230E-02
   1 F= -.41674842E+03 E0= -.41674842E+03  d E =-.103882E-78
  in kB      -9.02323    -7.73011    -3.42753    -0.15582    -0.22630    -1.76095
  largest force 100.1 meV/Å
point 3
DAV:  13    -0.416746786030E+03    0.38113E-06   -0.55513E-06  3680   0.581E-02
   1 F= -.41674679E+03 E0= -.41674679E+03  d E =-.448493E-14
  in kB      -7.68510    -6.97002    -3.21760    -0.09572    -0.12935    -0.68981
  largest force 96.6 meV/Å
point 4
DAV:  12    -0.416751346870E+03   -0.10225E-05   -0.11374E-05  4120   0.616E-02
   1 F= -.41675135E+03 E0= -.41675135E+03  d E =-.126365E-13
  in kB      -7.92422    -6.08143    -1.75278    -0.15930    -0.17827    -1.30820
  largest force 14.7 meV/Å
point 5
DAV:  14    -0.416751193232E+03   -0.11215E-06   -0.15790E-06  2240   0.211E-02
   1 F= -.41675119E+03 E0= -.41675119E+03  d E =-.213138E-13
  in kB      -7.50347    -6.00684    -1.50316    -0.06796    -0.11483    -1.31624
  largest force 22.5 meV/Å
point 6
DAV:  14    -0.416751616945E+03   -0.29551E-06   -0.13970E-06  2240   0.191E-02
   1 F= -.41675162E+03 E0= -.41675162E+03  d E =-.389855E-13
  in kB      -8.08084    -6.45424    -2.01046    -0.14798    -0.17906    -1.36586
  largest force 7.3 meV/Å
point 7
DAV:  14    -0.416751630919E+03   -0.11019E-06   -0.10086E-06  2216   0.135E-02
   1 F= -.41675163E+03 E0= -.41675163E+03  d E =-.420173E-13
  in kB      -7.85654    -6.49178    -1.94462    -0.08924    -0.12614    -1.44449
  largest force 11.5 meV/Å
point 8
DAV:  14    -0.416751703458E+03   -0.17259E-06   -0.11511E-06  2216   0.116E-02
   1 F= -.41675170E+03 E0= -.41675170E+03  d E =-.355482E-13
  in kB      -7.87049    -6.41272    -1.89212    -0.13391    -0.15015    -1.37094
  largest force 6.0 meV/Å
point 9
DAV:  14    -0.416751708433E+03   -0.13670E-06   -0.73171E-07  2168   0.106E-02
   1 F= -.41675171E+03 E0= -.41675171E+03  d E =-.498520E-13
  in kB      -7.87699    -6.43023    -1.91751    -0.12580    -0.15031    -1.37303
  largest force 5.3 meV/Å
point 10
DAV:  14    -0.416751708903E+03   -0.12733E-07   -0.84520E-08  2096   0.362E-03
   1 F= -.41675171E+03 E0= -.41675171E+03  d E =-.492165E-13
  in kB      -7.85140    -6.40668    -1.89485    -0.12188    -0.14985    -1.37177
  largest force 5.3 meV/Å
```

The last point's cell, positions and forces are:

```
  volume of cell :      560.36
      direct lattice vectors                 reciprocal lattice vectors
     7.374056300  0.005593200  0.006216600     0.135606827  0.000993353  0.003549388
    -0.060801300  8.292516700  0.002161700    -0.000136570  0.120575701  0.053513293
    -0.210028400 -4.066646200  9.162397000    -0.000091976 -0.000029122  0.109126712

 POSITION                                       TOTAL-FORCE (eV/Angst)
 -----------------------------------------------------------------------------------
      2.18309      2.72272      4.85456        -0.000338      0.000667     -0.000358
      0.33099      5.60739      0.13936         0.002983      0.000332      0.002891
      1.27444      5.58868      4.37554         0.000634      0.000545      0.001102
      6.75929     -1.38012      8.99075        -0.001084     -0.002886      0.004352
      4.18928      1.49286      0.18394        -0.001389     -0.000911     -0.000683
      4.98215      1.51853      4.42167         0.001624      0.000040     -0.001922
      4.49369      1.19999      8.03447        -0.000466      0.000022     -0.000584
      1.17513      2.93961      8.15415         0.000663     -0.000067      0.000501
      1.38965      4.34443      5.91754        -0.000314     -0.000183     -0.000427
      2.34665     -1.25462      3.46779         0.000570     -0.000277      0.000805
      2.66522     -0.54299      6.91774        -0.000865      0.000135     -0.000612
      6.81199      5.47664      3.57104         0.000274     -0.000683     -0.001040
      6.82806      4.10140      1.25826        -0.000855     -0.000086     -0.000636
      3.88861      4.44417      7.81377         0.000538      0.001071      0.000457
      3.97146      2.90822      5.65613        -0.001143     -0.000810     -0.000688
      0.91835      0.76237      2.28021         0.001365     -0.000517     -0.001017
      1.06032      1.29599      5.65444        -0.000707      0.000169      0.000247
      2.11020      3.97852      3.33434        -0.000752      0.000668     -0.000985
      2.06662      5.24867      1.01452         0.000652     -0.001604     -0.001274
      6.72749      7.09561      1.05146        -0.000501     -0.000181     -0.000314
      0.49595     -2.82273      8.12527        -0.000587      0.001642      0.000136
      5.01759     -1.34476      8.03806        -0.000562     -0.000342      0.000819
      5.11353      0.02493      5.76166        -0.000491     -0.000634      0.000886
      5.88796      2.98961      3.46906        -0.000196     -0.000110     -0.000024
      6.29688      3.60187      6.82658         0.001200     -0.000709      0.000175
      3.16668      1.23896      3.74152         0.000312      0.000341     -0.000378
      3.40115      0.02468      1.41704         0.000324     -0.000530     -0.000459
      0.18446      0.14989      7.85884         0.000651     -0.000548      0.000812
      0.36018     -1.24619      5.59915        -0.000265      0.000334      0.000097
      4.44757      5.01470      2.27081        -0.001229     -0.000131     -0.000038
      4.76044      5.45394      5.50395        -0.000384      0.000189     -0.000922
      5.88062     -0.09295      3.27980        -0.000322      0.000138     -0.001548
      5.96769      1.30695      1.01987        -0.000325      0.000267     -0.001220
      3.17059      2.87313      1.16375         0.001523     -0.000160      0.000304
      3.24457      2.64151      9.09068         0.001649      0.001762     -0.000264
      0.52510      4.11917      7.27229        -0.001259     -0.000576     -0.000977
      6.04097      4.35209      2.64943         0.001025     -0.001167      0.001739
      4.68122      4.13015      6.44271        -0.000561     -0.000919      0.000704
      2.90756      4.24146      1.94705         0.000228      0.001023      0.001706
      4.34143     -0.14546      7.19746         0.000114      0.001677     -0.002604
      2.49513      0.16538      2.74321        -0.000667      0.000117      0.000626
      1.03271     -0.06212      6.49632        -0.000624      0.000783     -0.000101
      6.70264      0.16564      1.88613        -0.001145      0.001577      0.000557
      5.92826     -1.46507      4.68255         0.000700      0.000531      0.000158
 -----------------------------------------------------------------------------------
    total drift:                                0.010942      0.017715      0.022233
```

Strain 4 is ε₄ = 1.5%.

```
point 1
DAV:  23    -0.416713669437E+03    0.96367E-06   -0.10710E-05  3024   0.382E-02
   1 F= -.41671367E+03 E0= -.41671367E+03  d E =-.956905E-66
  in kB      -9.44861    -9.23203    -9.60290    -2.03174   -17.39200     0.20126
  largest force 642.5 meV/Å
point 2
DAV:  12    -0.416745911014E+03    0.20562E-05   -0.40335E-06  3224   0.493E-02
   1 F= -.41674591E+03 E0= -.41674591E+03  d E =-.110084E-11
  in kB      -9.79207    -8.93830    -9.44525     0.88062    -4.85350    -0.14688
  largest force 35.0 meV/Å
point 3
DAV:  13    -0.416745502277E+03   -0.27291E-06   -0.65888E-06  3168   0.358E-02
   1 F= -.41674550E+03 E0= -.41674550E+03  d E =-.315784E-11
  in kB      -9.57266    -9.16410    -9.12275     0.78109    -4.48872    -0.03932
  largest force 46.6 meV/Å
point 4
DAV:  12    -0.416746688610E+03    0.20477E-05   -0.37208E-06  2696   0.383E-02
   1 F= -.41674669E+03 E0= -.41674669E+03  d E =-.256058E-11
  in kB      -9.67658    -9.20966    -9.40242     0.77730    -4.78562    -0.12866
  largest force 6.8 meV/Å
point 5
DAV:  14    -0.416746607910E+03   -0.46205E-06   -0.11072E-06  2240   0.148E-02
   1 F= -.41674661E+03 E0= -.41674661E+03  d E =-.265638E-11
  in kB      -9.68169    -9.53823    -9.51398     0.78432    -4.82154    -0.02017
  largest force 12.4 meV/Å
point 6
DAV:  14    -0.416746819280E+03   -0.21606E-06   -0.10769E-06  2216   0.125E-02
   1 F= -.41674682E+03 E0= -.41674682E+03  d E =-.235710E-11
  in kB      -9.71707    -9.39861    -9.53204     0.76020    -4.86717    -0.05207
  largest force 8.8 meV/Å
point 7
DAV:  14    -0.416746786542E+03   -0.16646E-06   -0.83978E-07  2192   0.114E-02
   1 F= -.41674679E+03 E0= -.41674679E+03  d E =-.293747E-11
  in kB      -9.68724    -9.40159    -9.49364     0.82742    -4.84435    -0.02904
  largest force 9.4 meV/Å
point 8
DAV:  14    -0.416746808999E+03   -0.82102E-07   -0.68570E-07  2216   0.107E-02
   1 F= -.41674681E+03 E0= -.41674681E+03  d E =-.302995E-11
  in kB      -9.67738    -9.45543    -9.54818     0.80706    -4.85874    -0.00631
  largest force 7.5 meV/Å
point 9
DAV:  14    -0.416746836081E+03   -0.10263E-06   -0.69997E-07  2192   0.107E-02
   1 F= -.41674684E+03 E0= -.41674684E+03  d E =-.278476E-11
  in kB      -9.70625    -9.45446    -9.54900     0.77618    -4.85879    -0.02801
  largest force 6.0 meV/Å
point 10
DAV:  14    -0.416746824277E+03   -0.10509E-06   -0.77863E-07  2144   0.995E-03
   1 F= -.41674682E+03 E0= -.41674682E+03  d E =-.283465E-11
  in kB      -9.67363    -9.39510    -9.49373     0.81694    -4.85034    -0.03449
  largest force 6.2 meV/Å
point 11
DAV:  14    -0.416746821552E+03   -0.91677E-07   -0.61026E-07  2120   0.910E-03
   1 F= -.41674682E+03 E0= -.41674682E+03  d E =-.280411E-11
  in kB      -9.66445    -9.40351    -9.49690     0.80281    -4.85912    -0.02100
  largest force 10.0 meV/Å
point 12
DAV:  14    -0.416746843781E+03   -0.74215E-08   -0.58214E-07  2120   0.899E-03
   1 F= -.41674684E+03 E0= -.41674684E+03  d E =-.304570E-11
  in kB      -9.67986    -9.44843    -9.53770     0.79111    -4.85418    -0.01099
  largest force 4.0 meV/Å
point 13
DAV:  14    -0.416746843888E+03   -0.59808E-08   -0.82860E-08  2096   0.340E-03
   1 F= -.41674684E+03 E0= -.41674684E+03  d E =-.305469E-11
  in kB      -9.66593    -9.43247    -9.52141     0.79161    -4.85428    -0.01117
  largest force 3.4 meV/Å
```

The last point's cell, positions and forces are:

```
  volume of cell :      565.98
      direct lattice vectors                 reciprocal lattice vectors
     7.374056300  0.005640300  0.006321300     0.135606827  0.000967053  0.003506641
    -0.060801300  8.292533100  0.064377400    -0.000136570  0.120185125  0.052076771
    -0.210028400 -3.997234100  9.224446700    -0.000091975 -0.000839435  0.108041739

 POSITION                                       TOTAL-FORCE (eV/Angst)
 -----------------------------------------------------------------------------------
      2.18660      2.76359      4.92969        -0.001431     -0.000059      0.000760
      0.34876      5.61390      0.17830        -0.000764     -0.000245      0.001122
      1.26979      5.61741      4.45893        -0.000079     -0.000331     -0.000157
      6.75469     -1.30473      9.07151         0.000499     -0.000480     -0.000704
      4.18766      1.49717      0.19790         0.001727      0.002447     -0.001202
      4.97883      1.55496      4.47322        -0.002938     -0.001060     -0.001209
      4.41250      1.25823      8.07092         0.000737      0.000114      0.000033
      1.18947      2.99891      8.25791         0.001081      0.000693      0.000747
      1.37524      4.39238      6.00977        -0.000235      0.000500      0.000344
      2.33829     -1.22529      3.49766         0.000184     -0.000011     -0.001536
      2.65726     -0.54804      6.95302        -0.000061     -0.000210     -0.000784
      6.81119      5.50091      3.63950        -0.000610      0.000339      0.000353
      6.82580      4.13185      1.30727        -0.000123      0.000424      0.000141
      3.90513      4.48945      7.92236         0.000207      0.000416     -0.000058
      3.96910      2.97162      5.73111        -0.000373     -0.000135     -0.000723
      0.92117      0.79475      2.30994        -0.000578     -0.000431      0.000322
      1.07800      1.33813      5.73223        -0.000601     -0.000130      0.000208
      2.11959      4.00138      3.40247         0.000936     -0.000202      0.000252
      2.06775      5.25820      1.07798         0.001172      0.000542      0.000396
      6.74941      7.11787      1.13582        -0.000268     -0.000169      0.000314
      0.46246     -2.77786      8.15436        -0.000135     -0.000333     -0.000637
      5.01149     -1.27114      8.11329         0.000815      0.000412     -0.000151
      5.10510      0.07390      5.81753         0.000089      0.000289      0.000196
      5.88699      3.01640      3.51590        -0.000018      0.000357      0.000712
      6.29780      3.61065      6.93018         0.000626     -0.000310      0.000437
      3.16932      1.26336      3.77727         0.000004     -0.000436      0.000568
      3.39807      0.04308      1.44299         0.001197      0.000208     -0.000005
      0.20330      0.19558      7.93854        -0.000110      0.000295      0.000079
      0.33856     -1.19261      5.65234         0.000244      0.000538      0.000038
      4.45042      5.04615      2.32936        -0.000008      0.000051     -0.000350
      4.79479      5.50285      5.62532         0.000406     -0.000117     -0.000548
      5.88619     -0.07385      3.30589        -0.000653      0.000090     -0.000496
      5.96999      1.32304      1.04341        -0.000420     -0.000251      0.000383
      3.18698      2.89041      1.23005        -0.000436     -0.000092      0.000578
      3.26070      2.71720      9.23518         0.000717      0.001439      0.000074
      0.51801      4.16204      7.36951        -0.001220     -0.001536     -0.000368
      6.04600      4.38293      2.70432         0.001343     -0.001230      0.001229
      4.68986      4.16914      6.54637        -0.001539      0.001797     -0.000282
      2.91495      4.25832      2.01202         0.000814     -0.000220     -0.000615
      4.31892     -0.09979      7.24610         0.000657     -0.000768      0.000055
      2.49703      0.19379      2.77366        -0.000977     -0.000596      0.000075
      1.02898     -0.02709      6.56109         0.001102     -0.000789      0.000798
      6.71005      0.18565      1.91157        -0.001010     -0.000327     -0.000288
      5.93140     -1.42490      4.71369         0.000029     -0.000486     -0.000102
 -----------------------------------------------------------------------------------
    total drift:                                0.018869      0.026578      0.027067
```

Strain 4 reversed is ε₄ = −1.5%.

```
point 1
DAV:  20    -0.416714677941E+03    0.18646E-05   -0.58809E-06  3056   0.400E-02
   1 F= -.41671468E+03 E0= -.41671468E+03  d E =-.234025E-13
  in kB      -9.16023    -9.06033    -9.14759     1.99473    17.34440     0.22837
  largest force 648.6 meV/Å
point 2
DAV:  12    -0.416747851231E+03   -0.21255E-06   -0.61061E-06  3752   0.531E-02
   1 F= -.41674785E+03 E0= -.41674785E+03  d E =-.493655E-60
  in kB      -9.39117    -9.50604    -9.65974    -0.82046     4.62801     0.47426
  largest force 37.2 meV/Å
point 3
DAV:  12    -0.416747059175E+03    0.11371E-05   -0.41325E-06  3104   0.384E-02
   1 F= -.41674706E+03 E0= -.41674706E+03  d E =-.137047E-57
  in kB      -8.70219    -9.36539    -9.33013    -0.82413     4.35473     0.46355
  largest force 58.6 meV/Å
point 4
DAV:  11    -0.416748675257E+03    0.16018E-05   -0.51171E-06  3520   0.656E-02
   1 F= -.41674868E+03 E0= -.41674868E+03  d E =-.687582E-57
  in kB      -9.24320    -9.73654    -9.73488    -0.80091     4.58788     0.44259
  largest force 7.5 meV/Å
point 5
DAV:  14    -0.416748410978E+03   -0.22686E-06   -0.15171E-06  2240   0.185E-02
   1 F= -.41674841E+03 E0= -.41674841E+03  d E =-.113583E-57
  in kB      -8.85656    -9.87827    -9.68760    -0.73407     4.65915     0.59794
  largest force 15.1 meV/Å
point 6
DAV:  14    -0.416748733589E+03   -0.24222E-06   -0.12037E-06  2240   0.161E-02
   1 F= -.41674873E+03 E0= -.41674873E+03  d E =-.693709E-57
  in kB      -9.24059    -9.86288    -9.82487    -0.76583     4.64605     0.49333
  largest force 6.6 meV/Å
point 7
DAV:  14    -0.416748573197E+03   -0.21148E-06   -0.11542E-06  2216   0.145E-02
   1 F= -.41674857E+03 E0= -.41674857E+03  d E =-.162293E-57
  in kB      -9.00655    -9.85343    -9.76539    -0.74663     4.64969     0.58865
  largest force 9.8 meV/Å
point 8
DAV:  14    -0.416748742397E+03   -0.33103E-06   -0.11229E-06  2216   0.133E-02
   1 F= -.41674874E+03 E0= -.41674874E+03  d E =-.390676E-57
  in kB      -9.20527    -9.87929    -9.81506    -0.77370     4.63806     0.52426
  largest force 4.7 meV/Å
point 9
DAV:  14    -0.416748687759E+03   -0.76972E-07   -0.73911E-07  2144   0.101E-02
   1 F= -.41674869E+03 E0= -.41674869E+03  d E =-.202400E-57
  in kB      -9.12637    -9.83993    -9.77868    -0.76460     4.63742     0.55557
  largest force 12.2 meV/Å
point 10
DAV:  14    -0.416748742689E+03   -0.10146E-06   -0.75532E-07  2216   0.108E-02
   1 F= -.41674874E+03 E0= -.41674874E+03  d E =-.200147E-57
  in kB      -9.17230    -9.88434    -9.79648    -0.76509     4.62851     0.55764
  largest force 4.4 meV/Å
point 11
DAV:  14    -0.416748742984E+03   -0.83455E-08   -0.86910E-08  2096   0.374E-03
   1 F= -.41674874E+03 E0= -.41674874E+03  d E =-.197260E-57
  in kB      -9.15636    -9.86530    -9.77774    -0.76552     4.62842     0.55781
  largest force 3.1 meV/Å
```

The last point's cell, positions and forces are:

```
  volume of cell :      565.98
      direct lattice vectors                 reciprocal lattice vectors
     7.374056300  0.005546100  0.006237500     0.135606827  0.001019765  0.003521542
    -0.060801300  8.292500300 -0.060010400    -0.000136570  0.120979843  0.053885509
    -0.210028400 -4.136058300  9.285446300    -0.000091977  0.000781189  0.108041304

 POSITION                                       TOTAL-FORCE (eV/Angst)
 -----------------------------------------------------------------------------------
      2.17477      2.68798      4.86151        -0.000505      0.000059     -0.000060
      0.35124      5.59678      0.11206         0.001196     -0.001234     -0.001289
      1.27293      5.55955      4.38519         0.000225     -0.000211      0.000234
      6.75831     -1.44863      9.09428        -0.001065      0.000938     -0.000076
      4.19500      1.48748      0.18227        -0.000484      0.000089     -0.001250
      4.98519      1.47904      4.45715         0.000059      0.000052     -0.000513
      4.47763      1.15236      8.08855         0.001111     -0.001349      0.000023
      1.15375      2.88808      8.19786         0.000432     -0.000168     -0.000115
      1.37220      4.28360      5.94042        -0.000714      0.000750     -0.000976
      2.32844     -1.26816      3.49456         0.000247      0.000388      0.000745
      2.67559     -0.62250      6.99017        -0.000543      0.000833      0.000257
      6.81164      5.44827      3.57280        -0.000043     -0.000576      0.000793
      6.83500      4.08081      1.25283         0.000099     -0.000384      0.001554
      3.88135      4.39963      7.84642        -0.001272      0.001096     -0.001825
      3.96431      2.87825      5.67665        -0.000899      0.001969     -0.000097
      0.91170      0.76087      2.31170        -0.001588      0.000856      0.000176
      1.09584      1.24118      5.73465         0.000376      0.000259     -0.000974
      2.11090      3.97011      3.32625        -0.000093     -0.000069      0.000059
      2.08438      5.24767      0.99593         0.000425      0.000106      0.000205
      6.75137      7.07223      1.03824         0.000172      0.001481     -0.000196
      0.48208     -2.87481      8.20721        -0.001560      0.000550     -0.001258
      5.02771     -1.38725      8.13187         0.000207     -0.000984     -0.000125
      5.11456     -0.02806      5.82677        -0.000566     -0.001263     -0.000609
      5.88905      2.95973      3.46591         0.000150      0.000390     -0.000293
      6.28384      3.54368      6.85995         0.000444      0.000760      0.000271
      3.17042      1.21877      3.75923        -0.000170     -0.001351     -0.000493
      3.38585      0.00400      1.43326        -0.001226      0.000252      0.000545
      0.20271      0.09312      7.93882        -0.000766     -0.000702      0.000027
      0.36459     -1.29098      5.66862         0.002325     -0.000485     -0.000501
      4.45455      4.99037      2.27243         0.000936     -0.000648      0.000947
      4.77218      5.41771      5.53765         0.000085     -0.000149      0.000366
      5.88224     -0.11589      3.31839         0.000153     -0.000928      0.001420
      5.96451      1.27167      1.02923        -0.000060      0.000139      0.000370
      3.17029      2.86349      1.15752         0.000067      0.000226      0.000317
      3.20906      2.58798      9.12741         0.001640     -0.000460     -0.000407
      0.51265      4.06217      7.30080        -0.000268      0.001475      0.000098
      6.04602      4.32300      2.64655        -0.002023      0.000400     -0.000264
      4.67589      4.09199      6.47283        -0.001163     -0.000200      0.000489
      2.91041      4.23396      1.93840        -0.000331     -0.001167     -0.000084
      4.34785     -0.20475      7.26766        -0.000322      0.002757      0.001220
      2.48709      0.14837      2.76494         0.000749     -0.001106     -0.000085
      1.04788     -0.11876      6.57293         0.001738     -0.001386      0.000303
      6.70073      0.14784      1.92036         0.002903     -0.000773      0.000812
      5.92989     -1.49620      4.73630        -0.000077     -0.000231      0.000256
 -----------------------------------------------------------------------------------
    total drift:                               -0.004703     -0.005991      0.014193
```

Strain 5 is ε₅ = 1.5%.

```
point 1
DAV:  41    -0.416724463648E+03   -0.11197E-05   -0.17141E-05  4288   0.298E-02
   1 F= -.41672446E+03 E0= -.41672446E+03  d E =-.254199E-77
  in kB     -11.33957   -11.16643    -1.19860     0.11979    -0.03841   -13.40686
  largest force 589.7 meV/Å
point 2
DAV:  12    -0.416750885768E+03    0.72764E-06   -0.32133E-06  3416   0.421E-02
   1 F= -.41675089E+03 E0= -.41675089E+03  d E =-.468858E-16
  in kB      -9.42971    -9.62310    -7.08837     0.00302    -0.41128    -2.95623
  largest force 33.1 meV/Å
point 3
DAV:  13    -0.416750203722E+03   -0.16027E-05   -0.40668E-06  3200   0.396E-02
   1 F= -.41675020E+03 E0= -.41675020E+03  d E =-.966533E-66
  in kB      -9.13521    -8.78833    -7.59352     0.17894    -0.35745    -2.76611
  largest force 51.0 meV/Å
point 4
DAV:  11    -0.416752056697E+03   -0.60009E-06   -0.58236E-06  3728   0.533E-02
   1 F= -.41675206E+03 E0= -.41675206E+03  d E =-.130010E-10
  in kB      -9.36448    -9.16283    -7.59381     0.04176    -0.38190    -3.08857
  largest force 10.9 meV/Å
point 5
DAV:  14    -0.416751951166E+03   -0.69271E-06   -0.13183E-06  2240   0.173E-02
   1 F= -.41675195E+03 E0= -.41675195E+03  d E =-.221955E-65
  in kB      -9.10608    -9.14511    -7.43055     0.18065    -0.36459    -2.95391
  largest force 14.0 meV/Å
point 6
DAV:  14    -0.416752187343E+03   -0.16757E-06   -0.93363E-07  2216   0.139E-02
   1 F= -.41675219E+03 E0= -.41675219E+03  d E =-.110888E-65
  in kB      -9.31179    -9.24499    -7.50416     0.11825    -0.36954    -2.99567
  largest force 8.0 meV/Å
point 7
DAV:  14    -0.416752189112E+03   -0.23750E-06   -0.94060E-07  2216   0.118E-02
   1 F= -.41675219E+03 E0= -.41675219E+03  d E =-.240780E-65
  in kB      -9.24632    -9.21180    -7.46013     0.16511    -0.39900    -2.93244
  largest force 10.8 meV/Å
point 8
DAV:  14    -0.416752216649E+03   -0.13125E-06   -0.90757E-07  2216   0.110E-02
   1 F= -.41675222E+03 E0= -.41675222E+03  d E =-.981872E-66
  in kB      -9.25698    -9.21540    -7.45144     0.15317    -0.38377    -2.97842
  largest force 6.4 meV/Å
point 9
DAV:  14    -0.416752238558E+03   -0.94369E-07   -0.87912E-07  2216   0.107E-02
   1 F= -.41675224E+03 E0= -.41675224E+03  d E =-.114932E-65
  in kB      -9.28904    -9.21751    -7.48211     0.16032    -0.36996    -2.93960
  largest force 6.3 meV/Å
point 10
DAV:  14    -0.416752225485E+03   -0.11870E-06   -0.79507E-07  2216   0.101E-02
   1 F= -.41675223E+03 E0= -.41675223E+03  d E =-.853637E-66
  in kB      -9.26928    -9.23225    -7.44951     0.16911    -0.38492    -2.92670
  largest force 7.5 meV/Å
point 11
DAV:  14    -0.416752253398E+03   -0.56833E-07   -0.54431E-07  2144   0.912E-03
   1 F= -.41675225E+03 E0= -.41675225E+03  d E =-.115754E-65
  in kB      -9.28784    -9.21189    -7.45786     0.15517    -0.37945    -2.94124
  largest force 3.8 meV/Å
point 12
DAV:  14    -0.416752253598E+03   -0.52823E-08   -0.68207E-08  2096   0.318E-03
   1 F= -.41675225E+03 E0= -.41675225E+03  d E =-.114357E-65
  in kB      -9.28904    -9.21502    -7.46177     0.15553    -0.37894    -2.94038
  largest force 2.4 meV/Å
```

The last point's cell, positions and forces are:

```
  volume of cell :      565.98
      direct lattice vectors                 reciprocal lattice vectors
     7.374103400  0.005593200  0.061584800     0.135588100  0.000993353  0.002496983
    -0.060784900  8.292516700  0.001727500    -0.000533936  0.120575701  0.052982164
    -0.140616300 -4.066646200  9.253371300    -0.000902292 -0.000029121  0.108042211

 POSITION                                       TOTAL-FORCE (eV/Angst)
 -----------------------------------------------------------------------------------
      2.22458      2.72871      4.91501         0.000789      0.000172      0.001259
      0.36677      5.59641      0.15237        -0.000331     -0.000391      0.000040
      1.29454      5.58790      4.42875        -0.000055     -0.000218      0.001760
      6.81613     -1.37613      9.12786         0.000192      0.000255      0.000125
      4.20994      1.48717      0.23323        -0.000560      0.001884     -0.000163
      5.01183      1.51738      4.50120         0.000538     -0.000098     -0.000552
      4.46312      1.18819      8.12086         0.000232      0.000058     -0.000160
      1.21250      2.92774      8.21626        -0.000283     -0.000237     -0.000106
      1.41669      4.33578      5.97604        -0.001123     -0.000639     -0.000257
      2.34891     -1.23170      3.52078        -0.000917     -0.000173     -0.000459
      2.71823     -0.62086      6.98359        -0.000588     -0.000438     -0.000174
      6.84026      5.48175      3.64709         0.000542     -0.000223      0.000943
      6.84369      4.10762      1.32677         0.000470     -0.000323     -0.000206
      3.93169      4.45850      7.91298        -0.000902     -0.000015     -0.000480
      4.00532      2.92395      5.74427         0.000127     -0.000660      0.000167
      0.94486      0.79368      2.31884        -0.000305      0.000280     -0.000343
      1.15403      1.26806      5.74109        -0.000035      0.000684      0.000003
      2.13160      3.98322      3.38186         0.000174      0.000024      0.000181
      2.09421      5.25865      1.06173        -0.000020     -0.000294      0.000070
      6.79009      7.10513      1.14368        -0.000057     -0.000166     -0.000017
      0.52377     -2.83802      8.18639        -0.000154      0.000001      0.000023
      5.08048     -1.33547      8.15613         0.000600     -0.000070     -0.000527
      5.16050      0.02927      5.86417         0.000276      0.000863      0.000057
      5.91063      2.99671      3.54164         0.000780     -0.000408      0.000454
      6.32984      3.58211      6.94118         0.000615     -0.000411      0.000142
      3.20350      1.25189      3.78313        -0.000483     -0.000270     -0.000129
      3.41872      0.02125      1.46170         0.000283     -0.000036     -0.000171
      0.26437      0.13668      7.94636        -0.000255      0.000325      0.000208
      0.39016     -1.25532      5.67158        -0.000300      0.000858      0.000016
      4.47064      5.02296      2.34703         0.000591      0.000340      0.000120
      4.82428      5.45953      5.60993         0.000209     -0.000903     -0.000695
      5.91238     -0.08679      3.36089         0.000519     -0.000000     -0.000049
      5.98988      1.30238      1.08548        -0.000362      0.000151     -0.000165
      3.20697      2.88580      1.21537         0.000673      0.000114      0.000353
      3.26607      2.67062      9.18070         0.000136      0.000159     -0.000499
      0.55671      4.10473      7.33337        -0.002049      0.000403     -0.000074
      6.06477      4.36031      2.72357         0.001609      0.001066      0.000163
      4.72379      4.13365      6.54269        -0.001343      0.001233      0.000064
      2.93496      4.25249      1.99856         0.000157      0.000993      0.000248
      4.37705     -0.16687      7.29206         0.000898     -0.002004     -0.000933
      2.51623      0.18241      2.78950        -0.000353      0.000450     -0.000684
      1.09501     -0.09360      6.57450         0.000613     -0.001876      0.000248
      6.73665      0.17832      1.96776        -0.001080     -0.000750      0.000309
      5.97435     -1.45334      4.76973         0.000530      0.000285     -0.000110
 -----------------------------------------------------------------------------------
    total drift:                                0.007738      0.018453      0.010577
```

Strain 5 reversed is ε₅ = −1.5%.

```
point 1
DAV:  37    -0.416723389386E+03    0.10459E-05   -0.36472E-06  2480   0.177E-02
   1 F= -.41672339E+03 E0= -.41672339E+03  d E =-.835332E-19
  in kB      -7.49543    -8.28354   -17.83705    -0.14493    -0.03178    13.56786
  largest force 567.1 meV/Å
point 2
DAV:  15    -0.416750192701E+03    0.34788E-06   -0.39564E-06  2432   0.229E-02
   1 F= -.41675019E+03 E0= -.41675019E+03  d E =-.110289E-13
  in kB      -9.64477   -10.06335   -12.28585     0.10815     0.32262     3.10069
  largest force 31.6 meV/Å
point 3
DAV:  12    -0.416749825865E+03    0.12342E-05   -0.36824E-06  3080   0.451E-02
   1 F= -.41674983E+03 E0= -.41674983E+03  d E =-.162710E-63
  in kB      -9.76884   -10.25980   -11.18959    -0.30856     0.12959     2.92414
  largest force 60.4 meV/Å
point 4
DAV:  12    -0.416751119478E+03    0.14484E-05   -0.27858E-06  2744   0.312E-02
   1 F= -.41675112E+03 E0= -.41675112E+03  d E =-.997322E-60
  in kB      -9.68799   -10.13400   -11.65102    -0.00463     0.16338     3.32477
  largest force 15.5 meV/Å
point 5
DAV:  14    -0.416751076111E+03   -0.17754E-06   -0.18119E-06  2240   0.206E-02
   1 F= -.41675108E+03 E0= -.41675108E+03  d E =-.249865E-58
  in kB     -10.25683   -10.44056   -12.28875    -0.18569     0.08302     3.39297
  largest force 13.8 meV/Å
point 6
DAV:  14    -0.416751320029E+03   -0.17720E-06   -0.92128E-07  2216   0.144E-02
   1 F= -.41675132E+03 E0= -.41675132E+03  d E =-.262873E-58
  in kB      -9.90010   -10.32331   -12.05036    -0.08576     0.14622     3.32896
  largest force 8.2 meV/Å
point 7
DAV:  14    -0.416751361984E+03   -0.17593E-06   -0.95397E-07  2216   0.117E-02
   1 F= -.41675136E+03 E0= -.41675136E+03  d E =-.271579E-58
  in kB      -9.99124   -10.39480   -12.15459    -0.09075     0.12372     3.32231
  largest force 7.3 meV/Å
point 8
DAV:  14    -0.416751357714E+03   -0.11158E-06   -0.81313E-07  2216   0.101E-02
   1 F= -.41675136E+03 E0= -.41675136E+03  d E =-.450200E-58
  in kB      -9.95085   -10.38304   -12.14139    -0.11314     0.14061     3.37225
  largest force 9.0 meV/Å
point 9
DAV:  14    -0.416751367792E+03   -0.49273E-07   -0.10249E-06  2144   0.122E-02
   1 F= -.41675137E+03 E0= -.41675137E+03  d E =-.261053E-58
  in kB      -9.92154   -10.34087   -12.10340    -0.10647     0.11832     3.33382
  largest force 4.7 meV/Å
point 10
DAV:  14    -0.416751368036E+03   -0.10245E-07   -0.12754E-07  2120   0.416E-03
   1 F= -.41675137E+03 E0= -.41675137E+03  d E =-.272813E-58
  in kB      -9.92747   -10.35549   -12.11396    -0.10782     0.11684     3.33576
  largest force 4.6 meV/Å
```

The last point's cell, positions and forces are:

```
  volume of cell :      565.98
      direct lattice vectors                 reciprocal lattice vectors
     7.374009200  0.005593200 -0.049026000     0.135640811  0.000993354  0.004531200
    -0.060817700  8.292516700  0.002639500     0.000260781  0.120575702  0.052980116
    -0.279440500 -4.066646200  9.256521700     0.000718330 -0.000029121  0.108040832

 POSITION                                       TOTAL-FORCE (eV/Angst)
 -----------------------------------------------------------------------------------
      2.13282      2.72628      4.87615         0.001067     -0.001971      0.001576
      0.32957      5.61184      0.13610         0.003843      0.000503      0.002393
      1.24889      5.58708      4.41454        -0.001082     -0.000700      0.000715
      6.70169     -1.37677      9.03630        -0.000770      0.000196     -0.002175
      4.16263      1.49427      0.14805        -0.000542      0.000223     -0.000312
      4.95181      1.52115      4.42644        -0.000369     -0.001181     -0.000524
      4.43227      1.22021      8.03905        -0.000915     -0.000761     -0.000216
      1.13265      2.95531      8.23678         0.001362      0.000337     -0.000570
      1.32727      4.33968      5.97355        -0.000534      0.000213     -0.000108
      2.31655     -1.25796      3.47572         0.000809     -0.000168     -0.000211
      2.61827     -0.55095      6.95968        -0.000474      0.000572      0.001342
      6.78412      5.46867      3.56435        -0.000811      0.000120      0.001336
      6.81860      4.10261      1.23437         0.000345      0.001113     -0.000707
      3.85184      4.43525      7.85344        -0.000047     -0.000045     -0.000208
      3.92602      2.92649      5.66464        -0.000089      0.000843     -0.000836
      0.88390      0.76320      2.30497        -0.000731     -0.000212      0.000188
      1.02240      1.30902      5.72648        -0.000851     -0.000273     -0.000661
      2.09982      3.98974      3.34705        -0.000350      0.000072      0.000179
      2.05850      5.25360      1.01546         0.000034     -0.000189     -0.001066
      6.70991      7.08462      1.03026         0.000191      0.001618     -0.001925
      0.42266     -2.81813      8.17846        -0.000309     -0.000841      0.000050
      4.96252     -1.32456      8.08764        -0.000859      0.000079     -0.000153
      5.06141      0.01638      5.77920        -0.000709     -0.000444      0.000507
      5.86863      2.98003      3.44326        -0.000742     -0.000027     -0.000626
      6.24961      3.57100      6.85383         0.000081      0.000446     -0.000582
      3.13574      1.23483      3.74916        -0.000067     -0.000692      0.000256
      3.35847      0.02412      1.41281         0.000406      0.000587      0.000535
      0.14585      0.14978      7.93240        -0.000082      0.000047     -0.000442
      0.31510     -1.23021      5.65085         0.000153     -0.000417      0.000177
      4.43612      5.01256      2.25583         0.000855      0.000037     -0.000255
      4.74586      5.46015      5.55112         0.000411     -0.000429      0.000927
      5.85245     -0.10459      3.26289         0.000805     -0.000283     -0.000296
      5.93908      1.29061      0.98729         0.000645      0.001504      0.001241
      3.14720      2.87172      1.16947        -0.001254     -0.000357     -0.000326
      3.20858      2.63716      9.17719         0.000643      0.000581     -0.000401
      0.47343      4.11702      7.33799         0.000569      0.000909      0.000183
      6.02909      4.34521      2.62824        -0.001358      0.001335     -0.001077
      4.64144      4.12821      6.47645         0.000215     -0.000241      0.001062
      2.89059      4.24269      1.95179        -0.001370     -0.001262      0.001522
      4.29343     -0.13907      7.22124        -0.000113     -0.000821     -0.001106
      2.46470      0.16165      2.74946         0.001369      0.000619     -0.000097
      0.98520     -0.05448      6.56015        -0.000912     -0.000654      0.000466
      6.67100      0.15490      1.86417         0.001144      0.000059      0.000308
      5.88878     -1.46749      4.68006         0.000396     -0.000044     -0.000081
 -----------------------------------------------------------------------------------
    total drift:                               -0.003959      0.013726     -0.003781
```

Strain 6 is ε₆ = 1.5%.

```
point 1
DAV:  18    -0.416734519358E+03   -0.15208E-05   -0.19326E-06  2728   0.193E-02
   1 F= -.41673452E+03 E0= -.41673452E+03  d E =-.146762E-18
  in kB      -9.44716    -9.95829    -9.67443    -9.29950    -2.04583     0.37067
  largest force 403.6 meV/Å
point 2
DAV:  13    -0.416752347295E+03    0.61972E-06   -0.11604E-05  4184   0.652E-02
   1 F= -.41675235E+03 E0= -.41675235E+03  d E =-.266225E-11
  in kB      -9.64480    -9.77510    -9.75394    -1.48806     0.87719     0.14822
  largest force 42.3 meV/Å
point 3
DAV:  13    -0.416752836203E+03    0.36630E-06   -0.12300E-05  4104   0.375E-02
   1 F= -.41675284E+03 E0= -.41675284E+03  d E =-.312285E-61
  in kB      -9.06036    -9.78019    -9.54255    -1.37928     0.98175     0.56956
  largest force 58.2 meV/Å
point 4
DAV:  11    -0.416754330335E+03    0.21494E-05   -0.43406E-06  3216   0.552E-02
   1 F= -.41675433E+03 E0= -.41675433E+03  d E =-.855906E-61
  in kB      -8.95228    -9.61107    -9.24797    -1.99353     0.60033     0.48577
  largest force 16.7 meV/Å
point 5
DAV:  14    -0.416754362722E+03   -0.14849E-06   -0.11416E-06  2240   0.155E-02
   1 F= -.41675436E+03 E0= -.41675436E+03  d E =-.311033E-59
  in kB      -9.40138    -9.80522    -9.68626    -2.01747     0.66934     0.42718
  largest force 20.1 meV/Å
point 6
DAV:  14    -0.416754495169E+03   -0.19537E-06   -0.11111E-06  2216   0.144E-02
   1 F= -.41675450E+03 E0= -.41675450E+03  d E =-.108952E-59
  in kB      -9.27185    -9.76126    -9.60049    -1.90924     0.64591     0.46830
  largest force 6.6 meV/Å
point 7
DAV:  14    -0.416754489873E+03   -0.89669E-07   -0.99550E-07  2216   0.126E-02
   1 F= -.41675449E+03 E0= -.41675449E+03  d E =-.760583E-60
  in kB      -9.30335    -9.78352    -9.58541    -1.89671     0.65821     0.45849
  largest force 10.6 meV/Å
point 8
DAV:  14    -0.416754499815E+03   -0.20480E-06   -0.95484E-07  2216   0.113E-02
   1 F= -.41675450E+03 E0= -.41675450E+03  d E =-.108046E-59
  in kB      -9.34112    -9.79584    -9.59290    -1.92199     0.65609     0.45462
  largest force 6.0 meV/Å
point 9
DAV:  14    -0.416754509619E+03   -0.14203E-06   -0.10180E-06  2192   0.132E-02
   1 F= -.41675451E+03 E0= -.41675451E+03  d E =-.112710E-59
  in kB      -9.31069    -9.76967    -9.62346    -1.88082     0.66573     0.45005
  largest force 8.6 meV/Å
point 10
DAV:  14    -0.416754516387E+03   -0.17555E-06   -0.90896E-07  2216   0.113E-02
   1 F= -.41675452E+03 E0= -.41675452E+03  d E =-.883949E-60
  in kB      -9.33491    -9.79568    -9.61101    -1.91158     0.63790     0.46200
  largest force 7.3 meV/Å
point 11
DAV:  14    -0.416754527413E+03   -0.11132E-06   -0.11465E-06  2216   0.120E-02
   1 F= -.41675453E+03 E0= -.41675453E+03  d E =-.799920E-60
  in kB      -9.29829    -9.75211    -9.56421    -1.89835     0.65332     0.45022
  largest force 5.7 meV/Å
point 12
DAV:  14    -0.416754527684E+03   -0.72323E-08   -0.13422E-07  2096   0.438E-03
   1 F= -.41675453E+03 E0= -.41675453E+03  d E =-.831945E-60
  in kB      -9.29417    -9.74969    -9.56284    -1.89795     0.65494     0.45272
  largest force 4.1 meV/Å
```

The last point's cell, positions and forces are:

```
  volume of cell :      565.98
      direct lattice vectors                 reciprocal lattice vectors
     7.374098200  0.060898600  0.006279400     0.135607006 -0.000023700  0.003513893
     0.001392600  8.292060700  0.002183500    -0.001040946  0.120583508  0.052978160
    -0.240528200 -4.068221400  9.254946500    -0.000091763 -0.000028433  0.108035444

 POSITION                                       TOTAL-FORCE (eV/Angst)
 -----------------------------------------------------------------------------------
      2.19328      2.74205      4.89697        -0.002499      0.001333     -0.001151
      0.40015      5.59761      0.14466        -0.002299      0.001530     -0.000236
      1.31934      5.60751      4.42200         0.000583      0.000331      0.000773
      6.74935     -1.32440      9.08559        -0.000831     -0.002473     -0.003213
      4.20395      1.52435      0.18251        -0.001449     -0.001151      0.003303
      4.99328      1.55919      4.46047        -0.001295      0.000900     -0.002117
      4.41848      1.22991      8.06959         0.000538     -0.000671      0.000250
      1.19528      2.93505      8.21520         0.000920     -0.000092      0.000125
      1.37537      4.33382      5.96332         0.000229      0.000570     -0.000599
      2.34243     -1.22438      3.50422         0.001636      0.000643      0.001830
      2.65773     -0.58378      6.96754        -0.000629     -0.000186     -0.000239
      6.85369      5.51682      3.61268         0.000717     -0.000211      0.000953
      6.88598      4.14693      1.28829        -0.000373     -0.001327      0.000346
      3.89421      4.48874      7.87298        -0.000562      0.000435     -0.000305
      3.99037      2.96795      5.69420        -0.001192     -0.000223      0.000170
      0.92395      0.79139      2.31210         0.000721      0.000399      0.000465
      1.08520      1.29418      5.72855         0.000427      0.000257     -0.000588
      2.16781      4.01653      3.37074         0.000068      0.000495      0.000128
      2.12124      5.28599      1.04454        -0.000170     -0.000872      0.000462
      6.83027      7.14777      1.09624         0.000973     -0.000336      0.000684
      0.43901     -2.83275      8.17935         0.000261      0.000322     -0.000053
      5.01900     -1.29850      8.11763        -0.001035     -0.000396     -0.000645
      5.09469      0.05455      5.81554        -0.000397     -0.000108     -0.000508
      5.93341      3.02699      3.49780         0.001103     -0.000331      0.000857
      6.30147      3.62337      6.91341        -0.000437     -0.000359     -0.000646
      3.17375      1.26678      3.77691         0.000608      0.001467     -0.000373
      3.40579      0.05133      1.44910        -0.000089     -0.000737      0.000012
      0.19468      0.14725      7.93341         0.000461     -0.001024      0.000346
      0.34317     -1.23615      5.65386         0.000724     -0.001183      0.000309
      4.50149      5.04945      2.29685         0.000169      0.000064      0.000424
      4.81317      5.50198      5.57601         0.000828      0.000500     -0.000147
      5.89640     -0.04342      3.31741        -0.000237     -0.000274      0.001229
      5.97255      1.34487      1.03857        -0.000067     -0.001687     -0.000458
      3.21632      2.90725      1.19669         0.001480      0.000160      0.000137
      3.24681      2.69160      9.18390         0.000376     -0.000037     -0.000323
      0.53142      4.10570      7.33172        -0.001253     -0.001391      0.000433
      6.09455      4.39098      2.68080        -0.000466      0.000188     -0.001865
      4.69868      4.17413      6.50599        -0.000733     -0.000187      0.000268
      2.95967      4.27747      1.97899         0.000025      0.002688     -0.001465
      4.32030     -0.13015      7.25015         0.001623      0.001864      0.002438
      2.50085      0.19370      2.77732        -0.000689      0.000955     -0.000641
      1.03092     -0.06861      6.56141         0.002234     -0.000350      0.000227
      6.71660      0.22142      1.92161         0.000503      0.000799     -0.000296
      5.91397     -1.42297      4.72414        -0.000506     -0.000295     -0.000301
 -----------------------------------------------------------------------------------
    total drift:                                0.001856      0.018544      0.015757
```

Strain 6 reversed is ε₆ = −1.5%.

```
point 1
DAV:  37    -0.416735878058E+03    0.14433E-05   -0.12007E-05  3216   0.246E-02
   1 F= -.41673588E+03 E0= -.41673588E+03  d E =-.375182E-79
  in kB     -10.00534    -9.82905   -10.12993     9.26732     1.97724     0.08866
  largest force 395.3 meV/Å
point 2
DAV:  13    -0.416754610464E+03    0.12832E-05   -0.46289E-06  3312   0.488E-02
   1 F= -.41675461E+03 E0= -.41675461E+03  d E =-.130052E-12
  in kB      -9.68796    -9.59769    -9.99708     1.84027    -0.77540     0.20137
  largest force 30.3 meV/Å
point 3
DAV:  12    -0.416754585572E+03    0.73511E-06   -0.25197E-06  2648   0.269E-02
   1 F= -.41675459E+03 E0= -.41675459E+03  d E =-.105717E-10
  in kB      -9.36293    -9.65835    -9.57202     1.85921    -0.84403     0.04937
  largest force 28.4 meV/Å
point 4
DAV:  11    -0.416755143377E+03    0.34770E-06   -0.21106E-06  2744   0.315E-02
   1 F= -.41675514E+03 E0= -.41675514E+03  d E =-.937442E-66
  in kB      -9.84532    -9.85764    -9.94711     2.00368    -0.85069     0.10113
  largest force 11.2 meV/Å
point 5
DAV:  14    -0.416755178621E+03   -0.63155E-07   -0.95622E-07  2216   0.128E-02
   1 F= -.41675518E+03 E0= -.41675518E+03  d E =-.428573E-65
  in kB      -9.83147    -9.84851    -9.97220     1.99475    -0.73899     0.00720
  largest force 11.4 meV/Å
point 6
DAV:  14    -0.416755166653E+03   -0.12325E-06   -0.10623E-06  2216   0.129E-02
   1 F= -.41675517E+03 E0= -.41675517E+03  d E =-.963528E-65
  in kB      -9.77368    -9.84635    -9.95644     2.00088    -0.78635     0.02413
  largest force 6.8 meV/Å
point 7
DAV:  14    -0.416755226104E+03   -0.18663E-06   -0.10995E-06  2216   0.127E-02
   1 F= -.41675523E+03 E0= -.41675523E+03  d E =-.706276E-65
  in kB      -9.87524    -9.89960   -10.02715     1.98160    -0.79946     0.04193
  largest force 7.4 meV/Å
point 8
DAV:  14    -0.416755215016E+03   -0.67499E-07   -0.84612E-07  2216   0.103E-02
   1 F= -.41675522E+03 E0= -.41675522E+03  d E =-.108249E-64
  in kB      -9.83287    -9.81559    -9.96887     1.98515    -0.76729     0.00375
  largest force 9.6 meV/Å
point 9
DAV:  14    -0.416755226717E+03   -0.61729E-07   -0.70546E-07  2216   0.944E-03
   1 F= -.41675523E+03 E0= -.41675523E+03  d E =-.971170E-65
  in kB      -9.87079    -9.86519   -10.00390     1.97072    -0.79390     0.00276
  largest force 4.3 meV/Å
point 10
DAV:  14    -0.416755227251E+03   -0.10899E-07   -0.82980E-08  2120   0.343E-03
   1 F= -.41675523E+03 E0= -.41675523E+03  d E =-.105670E-64
  in kB      -9.88914    -9.88192   -10.02120     1.97306    -0.79228     0.00355
  largest force 2.8 meV/Å
```

The last point's cell, positions and forces are:

```
  volume of cell :      565.98
      direct lattice vectors                 reciprocal lattice vectors
     7.374014400 -0.049712200  0.006279400     0.135621905  0.002010518  0.003513895
    -0.122995200  8.292972700  0.002183500     0.000767791  0.120581460  0.052978160
    -0.179528600 -4.065071000  9.254946500    -0.000092199 -0.000029813  0.108035444

 POSITION                                       TOTAL-FORCE (eV/Angst)
 -----------------------------------------------------------------------------------
      2.16562      2.71321      4.89757        -0.001216      0.000665      0.000527
      0.29566      5.60448      0.14507         0.000694     -0.000427      0.000304
      1.22933      5.56765      4.42616        -0.000757      0.001176      0.000546
      6.76400     -1.43186      9.07978        -0.000355      0.000175      0.000213
      4.17297      1.46495      0.19254         0.001386      0.000713      0.000536
      4.96707      1.47529      4.46423         0.001204      0.000695     -0.000017
      4.47391      1.18222      8.08505        -0.000628     -0.000985      0.000118
      1.15183      2.94807      8.24182        -0.000879      0.000262     -0.001033
      1.37035      4.34064      5.98896         0.000456      0.000346      0.000500
      2.32336     -1.26877      3.48515         0.000764      0.000378      0.000090
      2.67674     -0.58580      6.97293        -0.000414      0.000602      0.000392
      6.77324      5.43195      3.59866        -0.001279     -0.000018     -0.000017
      6.77512      4.06306      1.27181         0.000371      0.000349      0.000369
      3.89153      4.40306      7.89428         0.000428     -0.000673      0.000630
      3.94432      2.88155      5.71456        -0.000864      0.001290     -0.001218
      0.90327      0.76291      2.30964        -0.000012     -0.000448     -0.000048
      1.08584      1.28593      5.74115        -0.000527     -0.000516     -0.000217
      2.06663      3.95651      3.36151         0.000638      0.001158      0.000071
      2.03128      5.22463      1.03416         0.000303     -0.001173     -0.000301
      6.66696      7.04183      1.07245         0.001171      0.000925      0.000572
      0.50811     -2.82335      8.18669        -0.000275     -0.001024      0.000528
      5.02116     -1.35861      8.12525        -0.001119      0.000622     -0.000029
      5.12665     -0.00966      5.82479         0.000562      0.000824      0.000867
      5.84218      2.94984      3.48524         0.000051      0.000337      0.000459
      6.28029      3.52856      6.88386        -0.000072      0.000016     -0.001933
      3.15939      1.21706      3.76113         0.000102      0.001001     -0.000416
      3.37366      0.00230      1.42618         0.000492     -0.000810      0.001164
      0.21227      0.13716      7.94558         0.000718     -0.000465     -0.000167
      0.36208     -1.24794      5.66587        -0.000454     -0.001474      0.000464
      4.40619      4.99017      2.30664         0.000738     -0.000886     -0.002586
      4.75999      5.41631      5.58631         0.000080      0.000570      0.001569
      5.86650     -0.15012      3.30288         0.000115     -0.000268      0.000472
      5.95780      1.24954      1.03221         0.000331     -0.000370      0.000661
      3.14185      2.85150      1.19134        -0.001875     -0.000534      0.000478
      3.23007      2.61619      9.18359        -0.001730     -0.001372      0.001208
      0.50057      4.11526      7.34243         0.000761     -0.001895      0.000570
      5.99922      4.31504      2.67068         0.000291     -0.000181     -0.002365
      4.66922      4.08622      6.51419         0.000960     -0.000152      0.000213
      2.86756      4.21857      1.97400        -0.001648     -0.001157     -0.000103
      4.34821     -0.17365      7.25999         0.000081      0.001752     -0.000922
      2.47892      0.15034      2.76085         0.000205     -0.000130      0.001547
      1.04635     -0.07787      6.57295         0.000296      0.001145     -0.001332
      6.68969      0.11040      1.90720         0.000832     -0.000497     -0.001789
      5.95014     -1.49861      4.72367         0.000075      0.000450     -0.000575
 -----------------------------------------------------------------------------------
    total drift:                               -0.010410     -0.006838      0.020856
```

### From the stresses to their changes

With a finite basis, VASP's normal stresses carry an offset, which its energies don't, and which falls as one over the volume. It can be read from any strain that changes the volume, provided that both its cells settled and stayed in the same state. Between the two signs, Simpson's rule gives the work per volume as (σ₊ + 4σ₀ + σ₋)·ε/3, and the excess of that over the rise in energy per volume, divided by the change in relative volume, is the offset.

| strain | work (MPa) | rise in energy (MPa) | change in relative volume | offset (GPa) |
| --- | --- | --- | --- | --- |
| 1 | 19.21 | 3.25 | 0.020 | 0.798 |
| 2 | 19.50 | 3.23 | 0.020 | 0.814 |
| 3 | 19.57 | 3.09 | 0.020 | 0.824 |

Their median, 0.814 GPa, times the unstrained volume over the cell's own, is taken off every normal stress from here on. The values span 0.026 GPa. That leaves the unstrained cell with a stress of 0.151 0.169 0.170 0.004 -0.018 0.003 GPa.

Strain 1. Less the offset, the relaxed stress is 0.609 0.301 0.339 0.023 -0.045 -0.014 GPa, and the opposite strain's -0.336 0.026 -0.010 0.008 0.013 0.018. Half their difference is 0.472 0.138 0.174 0.007 -0.029 -0.016 GPa. From the first points, with the atoms clamped, it is 2.276 0.728 0.944 0.004 0.149 -0.008 GPa. The atoms relaxed away from where the strain put them. Taking half the difference between the two signs, the root mean square and the largest shift of each element are, in mÅ: Li 22.5 and 28.5; O 30.3 and 62.5; Na 39.9 and 39.9; Cr 21.3 and 28.2; Cu 14.8 and 14.8.

Strain 2. Less the offset, the relaxed stress is 0.280 0.874 0.491 -0.010 -0.055 -0.002 GPa, and the opposite strain's 0.011 -0.582 -0.179 0.012 0.027 0.003. Half their difference is 0.135 0.728 0.335 -0.011 -0.041 -0.002 GPa. From the first points, with the atoms clamped, it is 0.691 2.839 1.216 -0.002 0.115 0.012 GPa. The atoms relaxed away from where the strain put them. Taking half the difference between the two signs, the root mean square and the largest shift of each element are, in mÅ: Li 8.1 and 13.8; O 18.4 and 44.6; Na 14.2 and 14.2; Cr 10.5 and 14.8; Cu 6.4 and 6.4.

Strain 3. Less the offset, the relaxed stress is 0.322 0.499 0.939 -0.005 -0.170 -0.012 GPa, and the opposite strain's -0.037 -0.181 -0.633 0.015 0.137 0.012. Half their difference is 0.179 0.340 0.786 -0.010 -0.154 -0.012 GPa. From the first points, with the atoms clamped, it is 0.902 1.212 2.552 0.007 -0.537 -0.007 GPa. The atoms relaxed away from where the strain put them. Taking half the difference between the two signs, the root mean square and the largest shift of each element are, in mÅ: Li 8.7 and 19.1; O 22.8 and 60.8; Na 12.5 and 12.5; Cr 11.7 and 18.0; Cu 7.4 and 7.4.

Strain 4. Less the offset, the relaxed stress is 0.153 0.129 0.138 0.485 0.001 -0.079 GPa, and the opposite strain's 0.102 0.173 0.164 -0.463 -0.056 0.077. Half their difference is 0.025 -0.022 -0.013 0.474 0.028 -0.078 GPa. From the first points, with the atoms clamped, it is 0.014 0.009 0.023 1.737 0.001 0.201 GPa. The atoms relaxed away from where the strain put them. Taking half the difference between the two signs, the root mean square and the largest shift of each element are, in mÅ: Li 9.1 and 14.9; O 15.4 and 37.9; Na 42.9 and 42.9; Cr 10.8 and 17.5; Cu 0.9 and 0.9.

Strain 5. Less the offset, the relaxed stress is 0.115 0.108 -0.068 0.038 0.294 -0.016 GPa, and the opposite strain's 0.179 0.222 0.397 -0.012 -0.334 0.011. Half their difference is -0.032 -0.057 -0.233 0.025 0.314 -0.013 GPa. From the first points, with the atoms clamped, it is 0.192 0.144 -0.832 0.000 1.349 -0.013 GPa. The atoms relaxed away from where the strain put them. Taking half the difference between the two signs, the root mean square and the largest shift of each element are, in mÅ: Li 15.3 and 25.1; O 20.1 and 48.5; Na 49.0 and 49.0; Cr 15.3 and 21.9; Cu 10.2 and 10.2.

Strain 6. Less the offset, the relaxed stress is 0.116 0.161 0.142 -0.065 -0.045 0.190 GPa, and the opposite strain's 0.175 0.174 0.188 0.079 0.000 -0.197. Half their difference is -0.030 -0.007 -0.023 -0.072 -0.022 0.194 GPa. From the first points, with the atoms clamped, it is -0.028 0.006 -0.023 0.201 -0.014 0.928 GPa. The atoms relaxed away from where the strain put them. Taking half the difference between the two signs, the root mean square and the largest shift of each element are, in mÅ: Li 8.3 and 11.9; O 20.9 and 38.7; Na 17.7 and 17.7; Cr 16.1 and 18.9; Cu 9.8 and 9.8.

### Checks

The energies give a second estimate of each strain's stiffness, ε·Cε/|ε|², which owes nothing to the stresses. It can be much noisier, since the number of plane waves changes in steps with the cell, and so is only a check against gross errors. The sag is the work done on a cell, by the trapezoid rule, less its rise in energy, as a mean over the two signs. It is near zero if the response is linear, and large if the atoms or electrons fell into another state.

| strain | stiffness from the stresses (GPa) | from the energies (GPa) | mean sag (meV/atom) | largest shift of an atom (mÅ) | largest stress that the fit misses (GPa) |
| --- | --- | --- | --- | --- | --- |
| 1 | 47.2 | 45.1 | 0.009 | 63.3 | 0.007 |
| 2 | 72.8 | 70.7 | 0.008 | 45.5 | 0.003 |
| 3 | 78.6 | 76.2 | 0.010 | 62.1 | 0.003 |
| 4 | 31.6 | 30.0 | 0.015 | 50.4 | 0.004 |
| 5 | 20.9 | 19.9 | 0.009 | 55.9 | 0.005 |
| 6 | 12.9 | 12.2 | 0.007 | 40.7 | 0.005 |

To test the k-mesh, strain 1's relaxed cells were calculated again on a 4×4×3 mesh, without relaxing further. Less the offset, the stress came out, in GPa, as:

```
strain 1          0.6147 0.3058 0.3433 0.0217 -0.0442 -0.0140
strain 1 reversed -0.3311 0.0294 -0.0062 0.0073 0.0131 0.0172
```

Divided by the strain's smallest component, 1%, the change in half their difference moves a constant by at most 0.05 GPa.

To test the strain's size, strain 6 was repeated at half of it.

For ε₆ = 0.75%, the points were:

```
point 1
DAV:  38    -0.416753859372E+03   -0.55210E-07   -0.24033E-06  2240   0.241E-02
   1 F= -.41675386E+03 E0= -.41675386E+03  d E =-.581079E-61
  in kB      -9.33246    -9.67695    -9.55267    -4.65869    -1.04630     0.27265
  largest force 200.7 meV/Å
point 2
DAV:  12    -0.416758274249E+03   -0.77134E-06   -0.96294E-06  3416   0.484E-02
   1 F= -.41675827E+03 E0= -.41675827E+03  d E =-.439661E-61
  in kB      -9.58451    -9.68382    -9.69714    -0.78980     0.40057     0.09665
  largest force 22.8 meV/Å
point 3
DAV:  12    -0.416758337920E+03    0.59002E-06   -0.24815E-06  2792   0.299E-02
   1 F= -.41675834E+03 E0= -.41675834E+03  d E =-.279744E-61
  in kB      -9.25154    -9.60476    -9.54339    -0.60183     0.46974     0.36618
  largest force 38.8 meV/Å
point 4
DAV:  10    -0.416758823649E+03    0.11362E-05   -0.69102E-06  3640   0.542E-02
   1 F= -.41675882E+03 E0= -.41675882E+03  d E =-.234085E-61
  in kB      -9.24822    -9.66770    -9.52479    -1.01496     0.27113     0.32830
  largest force 12.3 meV/Å
point 5
DAV:  14    -0.416758883383E+03   -0.37985E-06   -0.11724E-06  2216   0.135E-02
   1 F= -.41675888E+03 E0= -.41675888E+03  d E =-.411803E-61
  in kB      -9.50381    -9.82540    -9.76156    -1.05020     0.24731     0.34504
  largest force 13.0 meV/Å
point 6
DAV:  14    -0.416758917698E+03   -0.14537E-06   -0.77099E-07  2216   0.125E-02
   1 F= -.41675892E+03 E0= -.41675892E+03  d E =-.231655E-61
  in kB      -9.44813    -9.82749    -9.76446    -0.96509     0.28180     0.38513
  largest force 9.1 meV/Å
point 7
DAV:  14    -0.416758907343E+03   -0.11941E-06   -0.98477E-07  2216   0.108E-02
   1 F= -.41675891E+03 E0= -.41675891E+03  d E =-.183224E-61
  in kB      -9.29433    -9.73740    -9.58667    -0.92748     0.28485     0.37241
  largest force 11.0 meV/Å
point 8
DAV:  14    -0.416758971917E+03   -0.15037E-06   -0.78509E-07  2216   0.118E-02
   1 F= -.41675897E+03 E0= -.41675897E+03  d E =-.143818E-61
  in kB      -9.40543    -9.73741    -9.67386    -0.93680     0.30776     0.36569
  largest force 7.5 meV/Å
point 9
DAV:  14    -0.416758951034E+03   -0.18255E-07   -0.68497E-07  2216   0.102E-02
   1 F= -.41675895E+03 E0= -.41675895E+03  d E =-.128799E-61
  in kB      -9.41035    -9.79363    -9.71874    -0.94527     0.27837     0.38241
  largest force 13.4 meV/Å
point 10
DAV:  14    -0.416758956156E+03   -0.12974E-06   -0.92510E-07  2168   0.114E-02
   1 F= -.41675896E+03 E0= -.41675896E+03  d E =-.201727E-61
  in kB      -9.36198    -9.76054    -9.65208    -0.93614     0.28685     0.37030
  largest force 5.7 meV/Å
point 11
DAV:  14    -0.416758956697E+03   -0.16174E-07   -0.11574E-07  2096   0.366E-03
   1 F= -.41675896E+03 E0= -.41675896E+03  d E =-.191567E-61
  in kB      -9.36100    -9.75905    -9.65331    -0.93328     0.28576     0.37033
  largest force 5.5 meV/Å
```

For ε₆ = −0.75%, the points were:

```
point 1
DAV:  28    -0.416753684927E+03    0.13473E-05   -0.98509E-06  4120   0.317E-02
   1 F= -.41675368E+03 E0= -.41675368E+03  d E =-.377154E-15
  in kB     -10.08175   -10.12998   -10.29212     4.63430     0.98455     0.10723
  largest force 198.5 meV/Å
point 2
DAV:  12    -0.416758396814E+03   -0.60551E-06   -0.45096E-06  2880   0.386E-02
   1 F= -.41675840E+03 E0= -.41675840E+03  d E =-.896876E-11
  in kB      -9.69118    -9.77046    -9.93162     0.89381    -0.42759     0.15538
  largest force 15.4 meV/Å
point 3
DAV:  11    -0.416758333271E+03    0.26631E-06   -0.22904E-06  2456   0.328E-02
   1 F= -.41675833E+03 E0= -.41675833E+03  d E =-.562415E-64
  in kB      -9.69478    -9.88624    -9.87517     0.86120    -0.44794     0.06771
  largest force 20.5 meV/Å
point 4
DAV:  10    -0.416758507104E+03    0.73449E-06   -0.35861E-06  3296   0.386E-02
   1 F= -.41675851E+03 E0= -.41675851E+03  d E =-.240182E-64
  in kB      -9.67560    -9.71525    -9.80767     0.96119    -0.47232     0.11930
  largest force 9.7 meV/Å
point 5
DAV:  14    -0.416758500455E+03   -0.15128E-06   -0.98963E-07  2216   0.127E-02
   1 F= -.41675850E+03 E0= -.41675850E+03  d E =-.140115E-63
  in kB      -9.76479    -9.83179    -9.94443     1.00478    -0.38522     0.09793
  largest force 9.8 meV/Å
point 6
DAV:  14    -0.416758510297E+03   -0.11564E-06   -0.93730E-07  2216   0.130E-02
   1 F= -.41675851E+03 E0= -.41675851E+03  d E =-.108878E-63
  in kB      -9.79319    -9.87862    -9.96768     0.98572    -0.43742     0.07830
  largest force 5.3 meV/Å
point 7
DAV:  14    -0.416758498118E+03   -0.22292E-06   -0.84628E-07  2192   0.104E-02
   1 F= -.41675850E+03 E0= -.41675850E+03  d E =-.185747E-63
  in kB      -9.74331    -9.88787    -9.96890     0.96716    -0.44008     0.14082
  largest force 9.6 meV/Å
point 8
DAV:  14    -0.416758531004E+03   -0.93118E-07   -0.83212E-07  2168   0.109E-02
   1 F= -.41675853E+03 E0= -.41675853E+03  d E =-.957965E-64
  in kB      -9.76999    -9.83880    -9.93253     0.99222    -0.41350     0.09375
  largest force 7.2 meV/Å
point 9
DAV:  14    -0.416758498156E+03   -0.98902E-07   -0.10644E-06  2216   0.130E-02
   1 F= -.41675850E+03 E0= -.41675850E+03  d E =-.176512E-63
  in kB      -9.73259    -9.83023    -9.94309     0.99185    -0.44060     0.09771
  largest force 8.3 meV/Å
point 10
DAV:  14    -0.416758540527E+03   -0.14566E-06   -0.72300E-07  2192   0.113E-02
   1 F= -.41675854E+03 E0= -.41675854E+03  d E =-.206683E-63
  in kB      -9.75315    -9.87381    -9.95534     0.96833    -0.43200     0.10788
  largest force 6.1 meV/Å
point 11
DAV:  14    -0.416758523982E+03   -0.90979E-07   -0.86580E-07  2192   0.110E-02
   1 F= -.41675852E+03 E0= -.41675852E+03  d E =-.100785E-63
  in kB      -9.70332    -9.80747    -9.91174     1.00704    -0.42133     0.11475
  largest force 6.2 meV/Å
point 12
DAV:  14    -0.416758539271E+03   -0.12569E-06   -0.10808E-06  2168   0.116E-02
   1 F= -.41675854E+03 E0= -.41675854E+03  d E =-.206979E-63
  in kB      -9.77127    -9.86164    -9.96544     0.97720    -0.43622     0.09444
  largest force 7.1 meV/Å
point 13
DAV:  14    -0.416758540100E+03   -0.56185E-07   -0.42033E-07  2144   0.841E-03
   1 F= -.41675854E+03 E0= -.41675854E+03  d E =-.193594E-63
  in kB      -9.73806    -9.85187    -9.94480     0.97770    -0.43591     0.09466
  largest force 5.6 meV/Å
point 14
DAV:  14    -0.416758540374E+03   -0.11016E-07   -0.60287E-08  2072   0.319E-03
   1 F= -.41675854E+03 E0= -.41675854E+03  d E =-.191683E-63
  in kB      -9.73182    -9.85048    -9.94108     0.97973    -0.43628     0.09646
  largest force 3.6 meV/Å
```

Less the offset, the relaxed stress is 0.122 0.162 0.151 -0.029 -0.037 0.093 GPa, and the opposite strain's 0.159 0.171 0.180 0.044 -0.010 -0.098. Half their difference is -0.019 -0.005 -0.014 -0.036 -0.014 0.096 GPa. Doubled, that is -0.037 -0.009 -0.029 -0.072 -0.027 0.191 GPa, against the whole strain's -0.030 -0.007 -0.023 -0.072 -0.022 0.194. The difference has a part of 0.0052 GPa that is common to the three normal stresses, and at most 0.0049 GPa besides. The first is read as noise in the pressure, which any strain would have, and over a normal strain of 1% it is 0.52 GPa in a constant. The second holds noise as well as any curvature, and over the whole strain's smallest component, 1.5%, it is 0.33 GPa.

### The tensor

A least-squares fit of a tensor with the crystal's symmetry to all these stresses has 15 to spare. It leaves at most 0.66 GPa unexplained in a constant, and a standard deviation of 0.34 GPa. With the atoms relaxed it is, in GPa:

```
    47.2     13.6     17.7      1.4     -2.4     -1.9
    13.6     72.8     33.8     -1.3     -3.9     -0.4
    17.7     33.8     78.6     -0.9    -15.5     -1.4
     1.4     -1.3     -0.9     31.6      1.8     -5.0
    -2.4     -3.9    -15.5      1.8     20.9     -1.2
    -1.9     -0.4     -1.4     -5.0     -1.2     12.9
```

With the atoms clamped it is:

```
   227.6     71.0     92.3      0.8     13.5     -1.5
    71.0    283.9    121.4      0.3     10.2      0.7
    92.3    121.4    255.2      1.3    -54.9     -1.3
     0.8      0.3      1.3    115.8      0.1     13.4
    13.5     10.2    -54.9      0.1     89.9     -0.9
    -1.5      0.7     -1.3     13.4     -0.9     61.9
```

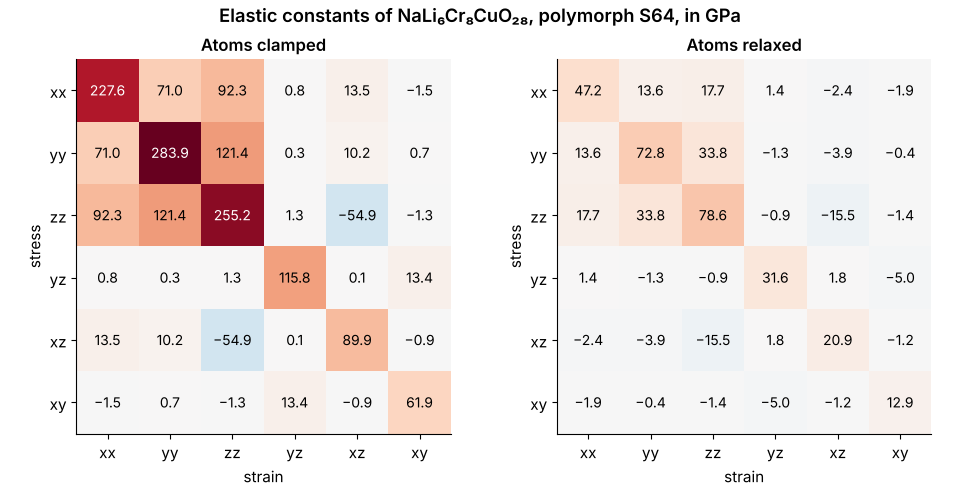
The elastic constants of polymorph S64 in GPa, with the atoms carried along by the strain (left) and after they relax (right). The atoms' own relaxation lowers the six diagonal constants by 69 to 79%.

The error bar of a constant is taken as the root of the summed squares of the fit's scatter, the change with the mesh and the change with the size of the strain, which is √(0.34² + 0.05² + 0.33²) = 0.48 GPa. A constant with an index of 1, 2 or 3 also has the noise in the pressure, which makes √(0.48² + 0.52²) = 0.71 GPa. It covers those alone, as far as the runs here test them. It leaves out the cutoff, the Fourier grids, the limit on forces, the stress left in the unstrained cell, the functional's error and the effect of temperature.

A crystal is mechanically stable if every strain costs energy, which needs all six eigenvalues to be positive in Kelvin's form, where each shear's row and column is multiplied by √2. They are 22.5, 28.2, 40.6, 49.7, 66.6 and 121.9 GPa. It is mechanically stable, since the tensor's least eigenvalue is 22.5 GPa, for a strain in the proportions ε₂ = −0.06, ε₃ = 0.14, ε₄ = 0.22, ε₅ = 0.28, ε₆ = 1. This tests uniform strains only. The atoms relax within each strained cell's own size and symmetry, so an unstable vibration need not show.

### A polycrystal's moduli

The compliance is the tensor's inverse. In 1/TPa it is:

```
   23.59    -2.42    -4.40    -0.84    -0.82     2.45
   -2.42    17.55    -7.53     0.68    -2.67    -0.66
   -4.40    -7.53    19.48     0.12    12.64     2.53
   -0.84     0.68     0.12    33.86    -2.02    12.86
   -0.82    -2.67    12.64    -2.02    57.05     5.68
    2.45    -0.66     2.53    12.86     5.68    83.63
```

Voigt's bound gives every grain the same strain. With A = C₁₁ + C₂₂ + C₃₃ = 198.6, B = C₁₂ + C₁₃ + C₂₃ = 65.1 and D = C₄₄ + C₅₅ + C₆₆ = 65.4 GPa, the bulk modulus is (A + 2B)/9 = 36.5 GPa and the shear modulus (A − B + 3D)/15 = 22.0 GPa. Reuss's bound gives every grain the same stress. The same sums of the compliance are A′ = 60.63, B′ = -14.34 and D′ = 174.53 per TPa, so the bulk modulus is 1/(A′ + 2B′) = 31.3 GPa and the shear modulus 15/(4A′ − 4B′ + 3D′) = 18.2 GPa.

Hill's means of the two bounds are K = 33.9 GPa and G = 20.1 GPa. Young's modulus is then 9KG/(3K + G) = 50.4 GPa, and Poisson's ratio (3K − 2G)/(6K + 2G) = 0.253. The universal index of anisotropy comes from the ratios of the bounds, as 5 × 21.989/18.216 + 36.523/31.309 − 6 = 1.20, where an isotropic solid has 0.

Pugh's ratio K/G is 1.69. The larger it is, the more easily the crystal shears for its resistance to compression.

### How it depends on direction

Written with four indices, C_ijkl is the entry of Voigt's matrix, and S_ijkl is that of the compliance above, halved for each of its two pairs of indices that is a shear. Along a unit vector n, Young's modulus is 1/(S_ijkl n_i n_j n_k n_l), and the linear compressibility, by which a pressure shortens that direction, is S_ijkk n_i n_j. The shear modulus and Poisson's ratio also depend on a second direction at right angles, so the table has their ranges. The squares of the three sound speeds are the eigenvalues of C_ijkl n_j n_l over the density. The directions are those of the conventional cell.

| direction | Young's modulus (GPa) | linear compressibility (1/TPa) | shear modulus (GPa) | Poisson's ratio | sound speeds (km/s) |
| --- | --- | --- | --- | --- | --- |
| [1 0 0] | 42.4 | 16.78 | 11.8 to 17.9 | 0.10 to 0.19 | 2.08, 2.68, 4.04 |
| [0 1 0] | 56.9 | 7.57 | 11.5 to 32.5 | 0.12 to 0.45 | 2.00, 3.36, 5.00 |
| [0 0 1] | 62.1 | 7.45 | 16.7 to 24.3 | 0.19 to 0.35 | 2.38, 3.02, 5.54 |
| [1 1 0] | 33.2 | 13.76 | 20.9 to 24.1 | 0.15 to 0.40 | 2.64, 3.05, 4.30 |
| [1 −1 0] | 34.7 | 9.55 | 20.4 to 23.3 | 0.18 to 0.49 | 2.68, 2.95, 4.36 |
| [1 0 1] | 36.5 | 13.79 | 14.1 to 25.2 | 0.17 to 0.33 | 2.37, 3.01, 4.24 |
| [1 0 −1] | 66.4 | 7.71 | 16.8 to 24.9 | 0.10 to 0.39 | 2.41, 3.07, 5.52 |
| [0 1 1] | 62.0 | 7.29 | 14.1 to 24.6 | 0.21 to 0.34 | 2.20, 3.06, 5.43 |
| [0 1 −1] | 74.3 | 7.59 | 13.7 to 21.5 | 0.19 to 0.24 | 2.18, 2.83, 5.52 |
| [1 1 1] | 33.5 | 15.32 | 15.2 to 23.3 | 0.03 to 0.45 | 2.42, 2.82, 4.21 |
| [1 1 −1] | 64.2 | 8.57 | 15.1 to 24.4 | 0.12 to 0.33 | 2.27, 2.90, 5.50 |
| [1 −1 1] | 43.1 | 10.04 | 15.6 to 22.7 | 0.12 to 0.45 | 2.40, 2.80, 4.83 |
| [1 −1 −1] | 62.1 | 6.03 | 16.4 to 24.8 | 0.18 to 0.44 | 2.41, 3.07, 5.42 |

Over all directions, given as Cartesian unit vectors, Young's modulus runs from 30.9 GPa along (0.76, 0.62, 0.21) to 85.9 GPa along (-0.25, -0.61, 0.75), and the linear compressibility runs from 5.32 per TPa along (-0.40, 0.39, 0.83) to 19.00 per TPa along (0.91, 0.17, 0.37). The shear modulus runs from 11.3 to 32.7 GPa, and Poisson's ratio from 0.00 to 0.53.

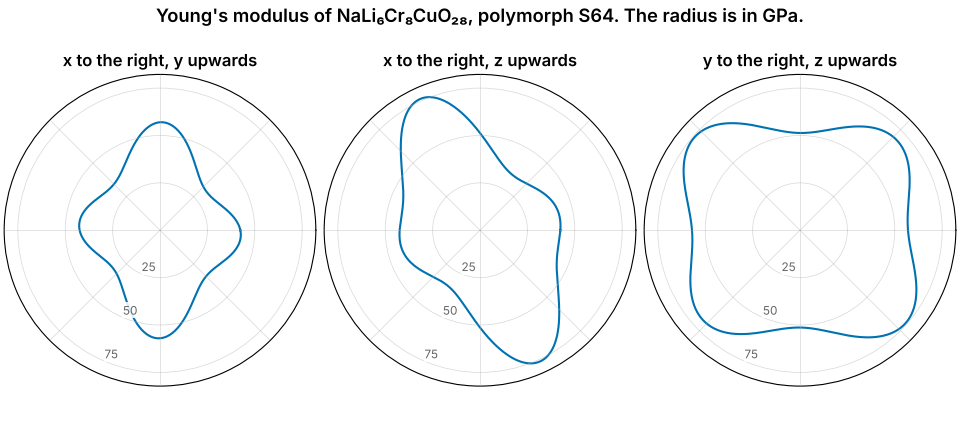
Young's modulus of polymorph S64 along each direction in the three Cartesian planes. An isotropic solid would give three equal circles. Over all directions, in these planes or not, it runs from 30.9 to 85.9 GPa.

### Sound and the Debye temperature

With the standard atomic masses, the cell's 992.12 u in 566.02 Å³ make a density ρ of 2.911 g/cm³. In a polycrystal the longitudinal speed is √((K + 4G/3)/ρ) = 4.567 km/s and the transverse √(G/ρ) = 2.628 km/s. With these as v_l and v_t, Debye's mean speed is v = [(2/v_t³ + 1/v_l³)/3]^(−1/3) = 2.918 km/s. Averaging the single crystal's own 1/v³ over directions gives 2.840 km/s instead. With 44 atoms in the cell, Debye's wave number is k_D = (6π² N/V)^(1/3) = 1.6635 per Å, and the Debye temperature is ħ k_D v/k_B = 371 K. It governs the lattice's heat capacity at low temperatures, and ignores the optical branches.

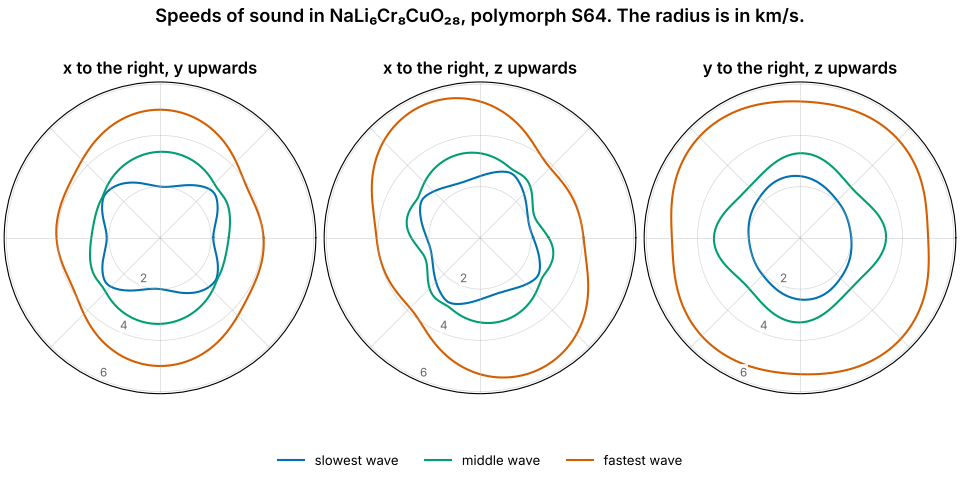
The phase speeds of the three sound waves of polymorph S64 along each direction in the three Cartesian planes. In these planes the slowest falls to 1.98 km/s, and the fastest reaches 5.63 km/s.

For error bars, the working above was repeated on 1,000 tensors. In each, every independent constant was shifted by a Gaussian draw with a standard deviation of 0.48 GPa. The noise in the pressure, 0.52 GPa, was drawn once for all the constants whose indices are both at most 3, and separately for each that has one such index. Half the range that holds the middle 68% of the results gives K = 33.9 ± 0.6 GPa, G = 20.1 ± 0.2 GPa, a Young's modulus of 50.4 ± 0.5 GPa, a Poisson's ratio of 0.253 ± 0.004, a longitudinal speed of 4.57 ± 0.02 km/s, a transverse speed of 2.63 ± 0.02 km/s and a Debye temperature of 371 ± 2 K. These leave out the uncertainty of Hill's mean itself, which the bounds put within ±2.6 GPa for K and ±1.9 GPa for G.

### Films

A film that is held to a substrate has an equal strain e in its plane and no stress on its faces. Its energy per volume is M e², where M is the plane's biaxial modulus, and its strain along the normal is proportional to e. The tensor gives these for the low-index planes:

| plane | biaxial modulus (GPa) | normal strain over e | energy at a misfit of 2% (meV/atom) |
| --- | --- | --- | --- |
| (1 0 0) | 93.4 | -0.61 | 3.0 |
| (0 1 0) | 68.5 | -0.56 | 2.2 |
| (0 0 1) | 56.4 | -0.70 | 1.8 |
| (1 1 0) | 72.8 | -0.93 | 2.3 |
| (1 0 1) | 82.1 | -0.81 | 2.6 |
| (1 0 −1) | 64.8 | -0.61 | 2.1 |
| (1 −1 0) | 60.5 | -0.84 | 1.9 |
| (0 1 1) | 69.6 | -0.48 | 2.2 |
| (0 1 −1) | 71.7 | -0.53 | 2.3 |
| (1 1 1) | 76.8 | -0.75 | 2.5 |
| (1 1 −1) | 68.9 | -0.83 | 2.2 |
| (1 −1 1) | 67.1 | -0.87 | 2.2 |
| (1 −1 −1) | 63.0 | -0.59 | 2.0 |

### How far to trust it

These are the constants of a perfect crystal at 0 K without vibrations. Warming usually softens a crystal, and pores soften a polycrystal much more. No error bar here covers the functional's own error. The cell has no centre of inversion, so a strain may polarise it. These constants are at zero electric field, and the sound speeds leave out the stiffening that such a polarisation would bring.

Further known sources of error: the PAW files or their frozen cores.

## Compression and biaxial strain of NaLi6Cr8CuO28, polymorph S64

The elastic constants hold for small strains. These calculations go further, to see how the crystal stiffens under pressure, which of its bonds give way, and what it would cost to hold it to a substrate. They also follow its gap.

### The set-up

The settings and the unstrained structure are those of the elastic constants: VASP with plane waves up to 600 eV and r²SCAN+rVV10, in a cell of 44 atoms with a 3×3×2 k-mesh. There is no spin polarisation or spin–orbit coupling. Normal stresses first have the finite basis's offset taken off, which the strained cells put at 0.814 GPa, with tension positive, times the unstrained volume over the cell's own. The unstrained cell keeps a stress of 0.151 0.169 0.170 0.004 -0.018 0.003 GPa, with tension positive and in the order xx, yy, zz, yz, xz, xy. All pressures, stresses and energies here are counted from the unstrained cell's. A gap is the least over the k-mesh and the two k-points at which an earlier k-mesh had its band edges, so an edge that moved elsewhere, or to another k-point that was equivalent before the strain, would be missed. The k-points are in the calculated cell's reciprocal vectors. A relaxation starts from a guess in the open learned potential PET-OMat, as far as that stays near the start, and DFT takes it to forces under 10 meV/Å, or 20 after eight points. One that doesn't get there may end by repeating its best geometry. For each point the listings have VASP's last cycle, its energy in eV and its stress, and then the largest force. The stress is in kbar, in the order xx, yy, zz, xy, yz, zx, and is positive in compression, so a tenth of the mean of the first three is a pressure in GPa. The unstrained cell's last point was:

```
DAV:  14    -0.416759714461E+03   -0.97134E-08   -0.86014E-08  2096   0.353E-03
   1 F= -.41675971E+03 E0= -.41675971E+03  d E =-.223765E-62
  in kB      -9.65157    -9.82762    -9.84199    -0.02772    -0.03832     0.17769
```

The levels, in eV, are:

```
on the mesh  k = 0.3333 0.3333 0.0000  highest filled 1.5110  lowest empty 2.5032
on the mesh  k = 0.3333 0.3333 0.5000  highest filled 1.4960  lowest empty 2.4804
at an edge   k = -0.3333 0.3333 0.0000  highest filled 1.5109  lowest empty 2.4885
at an edge   k = 0.3333 0.3333 0.3333  highest filled 1.4953  lowest empty 2.4795
```

The gap is 2.4795 − 1.5110 = 0.9685 eV.

### Under pressure

At each pressure the cell and the atoms relax to the least enthalpy, E + PV. The cell keeps its atoms and whatever symmetry it has, so a transition that needs a larger or less symmetric one would not show. Space groups are those found within 0.01 Å.

At a target of 1.50 GPa the points were:

```
point 1
DAV:  24    -0.416462694700E+03   -0.82204E-07   -0.22990E-06  2776   0.172E-02
   1 F= -.41646269E+03 E0= -.41646269E+03  d E =-.315881E-18
  in kB      -8.00481    -7.23534    -6.41971     0.25351     1.32770    -1.03190
  largest force 697.6 meV/Å
point 2
DAV:  16    -0.416581959432E+03    0.86581E-06   -0.32198E-06  2984   0.232E-02
   1 F= -.41658196E+03 E0= -.41658196E+03  d E =-.343799E-44
  in kB       3.22170    -0.41530     3.36179    -0.29429     0.31756    -0.09734
  largest force 202.7 meV/Å
point 3
DAV:  19    -0.416627670265E+03   -0.97221E-07   -0.22812E-06  2240   0.202E-02
   1 F= -.41662767E+03 E0= -.41662767E+03  d E =-.832834E-31
  in kB       2.40376    -0.56785     0.32211     0.25518    -0.87074     0.02827
  largest force 297.0 meV/Å
point 4
DAV:  14    -0.416650797307E+03    0.21443E-05   -0.23819E-06  3240   0.468E-02
   1 F= -.41665080E+03 E0= -.41665080E+03  d E =-.118432E-25
  in kB       5.49486     5.22491     4.97735     0.01878    -0.47272     0.17535
  largest force 207.9 meV/Å
point 5
DAV:  13    -0.416657752279E+03    0.80188E-07   -0.64369E-06  3568   0.571E-02
   1 F= -.41665775E+03 E0= -.41665775E+03  d E =-.257906E-24
  in kB       6.23915     7.35909     7.40295    -0.28790     0.06663     0.04145
  largest force 147.4 meV/Å
point 6
DAV:  12    -0.416670226065E+03   -0.51782E-06   -0.78146E-06  4016   0.604E-02
   1 F= -.41667023E+03 E0= -.41667023E+03  d E =-.548434E-23
  in kB       4.34858     3.61975     3.53083    -0.01292     0.13655     0.21451
  largest force 137.8 meV/Å
point 7
DAV:  11    -0.416671733498E+03    0.64856E-06   -0.12569E-05  4352   0.720E-02
   1 F= -.41667173E+03 E0= -.41667173E+03  d E =-.414730E-24
  in kB       3.37853     3.16883     3.52343     0.02709    -0.07569    -0.01892
  largest force 84.3 meV/Å
point 8
DAV:  12    -0.416668955026E+03   -0.38274E-06   -0.29497E-06  2240   0.304E-02
   1 F= -.41666896E+03 E0= -.41666896E+03  d E =-.112020E-23
  in kB       5.98294     6.04995     5.84294     0.09392    -0.08087     0.22403
  largest force 58.5 meV/Å
point 9
DAV:  11    -0.416670967232E+03    0.86903E-06   -0.47474E-06  3424   0.597E-02
   1 F= -.41667097E+03 E0= -.41667097E+03  d E =-.220696E-23
  in kB       5.11145     5.20332     5.25907    -0.13531     0.02461     0.13149
  largest force 34.3 meV/Å
point 10
DAV:  11    -0.416670465867E+03    0.55834E-06   -0.57443E-06  3408   0.498E-02
   1 F= -.41667047E+03 E0= -.41667047E+03  d E =-.809915E-24
  in kB       4.61608     4.44893     4.41746    -0.03439    -0.07230     0.13424
  largest force 29.4 meV/Å
point 11
DAV:  10    -0.416671813992E+03   -0.31137E-06   -0.65202E-06  3824   0.579E-02
   1 F= -.41667181E+03 E0= -.41667181E+03  d E =-.226094E-23
  in kB       4.88188     4.66581     4.71416    -0.00903     0.06688     0.13444
  largest force 15.6 meV/Å
```

The last point's cell, positions and forces are:

```
  volume of cell :      541.03
      direct lattice vectors                 reciprocal lattice vectors
     7.204116661 -0.011007227 -0.054818824     0.138847389  0.001321579  0.004710881
    -0.078450184  8.204924326  0.010433036     0.000592901  0.121815723  0.053457443
    -0.272251524 -4.014232036  9.150418883     0.000831138 -0.000130973  0.109251886

 POSITION                                       TOTAL-FORCE (eV/Angst)
 -----------------------------------------------------------------------------------
      2.06389      2.68248      4.83071         0.000115     -0.001822     -0.002021
      0.22231      5.57854      0.07829        -0.003125     -0.004165      0.004769
      1.24732      5.53846      4.39773         0.002837     -0.002107      0.002259
      6.59162     -1.40459      8.93718         0.002492     -0.000249     -0.001221
      3.97740      1.48916      0.11268        -0.013261      0.002672     -0.007724
      4.84987      1.49994      4.39174         0.002877     -0.002177     -0.001044
      4.52754      1.20422      8.02368        -0.001197     -0.000516      0.004976
      1.17583      2.88038      8.13770        -0.004618      0.009488     -0.000492
      1.38487      4.32838      5.93392        -0.003639     -0.005032      0.001134
      2.35119     -1.26022      3.48510        -0.000075     -0.003115      0.000587
      2.57406     -0.40140      6.90550        -0.000466     -0.001527     -0.004702
      6.64178      5.42727      3.49309         0.005003     -0.001814      0.003256
      6.67327      4.01136      1.20188        -0.000098      0.000493     -0.000911
      3.71925      4.37243      7.79195         0.000957     -0.001964     -0.004119
      3.83305      2.79965      5.66664         0.006603      0.005227      0.002518
      0.81042      0.68434      2.29909        -0.000633      0.002107      0.000316
      0.87410      1.31902      5.59262        -0.001865     -0.000658      0.003408
      1.98595      3.92621      3.32264         0.001735     -0.001485     -0.001365
      1.91691      5.25784      1.03750         0.000285      0.001678      0.006501
      6.39000      6.99440      0.91643        -0.003132      0.000990      0.002445
      0.56146     -2.78138      8.18343         0.001717     -0.003573     -0.008754
      4.86804     -1.37106      7.95377        -0.000852      0.001006     -0.001738
      5.00817      0.02999      5.70324         0.006709     -0.001855     -0.001503
      5.73925      2.93539      3.43412         0.003557     -0.000841     -0.004693
      6.13427      3.59282      6.79833         0.000435      0.004978      0.000689
      3.05544      1.27037      3.68424         0.002768      0.003051      0.003240
      3.26812      0.02808      1.36918        -0.001174      0.001665     -0.001241
      0.08748      0.16464      7.83688         0.000427      0.000891      0.000066
      0.32425     -1.25877      5.60367        -0.000040     -0.000398     -0.001898
      4.30403      4.94555      2.18692         0.003063      0.004794      0.003045
      4.53607      5.36390      5.44295        -0.001541     -0.002240     -0.002222
      5.59554     -0.15098      3.18270        -0.001401     -0.000358      0.003548
      5.74572      1.32020      0.97428        -0.004720     -0.002471      0.003461
      2.94552      2.84831      1.08202         0.003731      0.003560     -0.006193
      3.52957      6.57082      0.01039        -0.000583      0.001340      0.000008
      0.53917      4.09388      7.29801         0.005574      0.000354      0.008200
      5.88786      4.28054      2.58739        -0.000413     -0.001594     -0.001643
      4.50513      4.06371      6.41805         0.006192     -0.006082     -0.001600
      2.74329      4.19839      1.91556        -0.003893      0.010156      0.004251
      4.26656     -0.10802      7.15717         0.001181     -0.009030      0.002808
      2.41042      0.14825      2.72609        -0.001035     -0.001784     -0.004056
      0.92959     -0.01767      6.46919        -0.003285      0.005299      0.000106
      6.42813      0.12254      1.80069        -0.009226      0.000051     -0.005612
      5.73332     -1.48154      4.60965         0.002011     -0.002943      0.003160
 -----------------------------------------------------------------------------------
    total drift:                               -0.006675     -0.002604      0.000927
```

The levels, in eV, are:

```
on the mesh  k = -0.3333 0.3333 0.0000  highest filled 1.8511  lowest empty 2.8051
on the mesh  k = 0.3333 0.3333 0.5000  highest filled 1.8330  lowest empty 2.7881
at an edge   k = -0.3333 0.3333 0.0000  highest filled 1.8511  lowest empty 2.8053
at an edge   k = 0.3333 0.3333 0.3333  highest filled 1.8326  lowest empty 2.7905
```

The gap is 2.7881 − 1.8511 = 0.9370 eV.

At a target of 5.00 GPa the points were:

```
point 1
DAV:  35    -0.415880373636E+03   -0.12250E-05   -0.55595E-06  2568   0.221E-02
   1 F= -.41588037E+03 E0= -.41588037E+03  d E =-.842176E-28
  in kB      28.87993    30.38607    27.58875    -0.65647     0.33545    -1.77428
  largest force 823.3 meV/Å
point 2
DAV:  16    -0.415940475234E+03   -0.19156E-05   -0.21799E-06  2864   0.285E-02
   1 F= -.41594048E+03 E0= -.41594048E+03  d E =-.114485E-35
  in kB      35.88763    33.53504    37.73371     0.23642     0.23791    -1.05711
  largest force 198.9 meV/Å
point 3
DAV:  16    -0.415884316896E+03   -0.93919E-06   -0.23523E-06  3160   0.383E-02
   1 F= -.41588432E+03 E0= -.41588432E+03  d E =-.140165E-35
  in kB      37.94034    36.78080    38.35934     0.70500    -0.32427    -0.33765
  largest force 131.0 meV/Å
point 4
DAV:  16    -0.415845647003E+03   -0.19839E-05   -0.21134E-06  3096   0.302E-02
   1 F= -.41584565E+03 E0= -.41584565E+03  d E =-.253700E-34
  in kB      41.13961    40.30948    40.18001     1.23945    -0.82601    -1.11512
  largest force 215.7 meV/Å
point 5
DAV:  17    -0.415848085172E+03   -0.59247E-06   -0.98471E-07  2456   0.211E-02
   1 F= -.41584809E+03 E0= -.41584809E+03  d E =-.414088E-29
  in kB      41.82501    41.91739    39.28735     1.20528    -0.16822    -2.04171
  largest force 398.5 meV/Å
point 6
DAV:  16    -0.415905775870E+03   -0.72226E-06   -0.18337E-06  2720   0.278E-02
   1 F= -.41590578E+03 E0= -.41590578E+03  d E =-.474279E-19
  in kB      43.40629    44.29753    36.97819     1.80649     2.28452    -2.61737
  largest force 548.7 meV/Å
point 7
DAV:  16    -0.415920691313E+03   -0.69123E-06   -0.14346E-06  2784   0.286E-02
   1 F= -.41592069E+03 E0= -.41592069E+03  d E =-.174373E-14
  in kB      35.28159    35.95799    30.60832     1.90669     3.60412    -2.85751
  largest force 710.0 meV/Å
point 8
DAV:  16    -0.415961646087E+03   -0.27566E-06   -0.28161E-06  2744   0.373E-02
   1 F= -.41596165E+03 E0= -.41596165E+03  d E =-.644917E-12
  in kB      31.06069    30.33111    36.56621     0.04942     0.16549    -3.42564
  largest force 1104.6 meV/Å
point 9
DAV:  17    -0.415995409079E+03   -0.12804E-05   -0.18111E-06  2480   0.223E-02
   1 F= -.41599541E+03 E0= -.41599541E+03  d E =-.422547E-61
  in kB      44.16749    42.23984    38.07011     0.39409     0.38618     0.43483
  largest force 533.2 meV/Å
point 10
DAV:  17    -0.415989980786E+03    0.18821E-05   -0.28993E-06  2528   0.306E-02
   1 F= -.41598998E+03 E0= -.41598998E+03  d E =-.813761E-48
  in kB      31.11768    34.29419    29.00569     7.36438     4.62208    -1.41279
  largest force 1431.9 meV/Å
point 11
DAV:  15    -0.416053704067E+03    0.73852E-06   -0.29431E-06  2912   0.417E-02
   1 F= -.41605370E+03 E0= -.41605370E+03  d E =-.407966E-63
  in kB      43.15755    39.86656    38.88146     3.18322     1.25226    -0.97606
  largest force 180.9 meV/Å
point 12
DAV:  13    -0.416081841435E+03   -0.21198E-06   -0.30004E-06  2744   0.327E-02
   1 F= -.41608184E+03 E0= -.41608184E+03  d E =-.113212E-54
  in kB      37.71687    36.61705    35.30223     2.37146     2.16794    -1.23973
  largest force 234.2 meV/Å
point 13
DAV:  13    -0.416098837177E+03    0.20918E-05   -0.77901E-06  3704   0.728E-02
   1 F= -.41609884E+03 E0= -.41609884E+03  d E =-.368205E-42
  in kB      37.05941    35.95318    34.87433     2.16764     1.45714    -0.56510
  largest force 238.5 meV/Å
point 14
DAV:  17    -0.416047864283E+03   -0.11369E-05   -0.23763E-06  2264   0.256E-02
   1 F= -.41604786E+03 E0= -.41604786E+03  d E =-.552426E-40
  in kB      38.56249    38.61988    38.33370     0.33048    -1.92018     0.37040
  largest force 490.5 meV/Å
point 15
DAV:  15    -0.415985658236E+03    0.96377E-07   -0.76986E-06  3792   0.343E-02
   1 F= -.41598566E+03 E0= -.41598566E+03  d E =-.158588E-32
  in kB      38.06225    39.70087    39.96110    -2.99654    -1.94015     0.51819
  largest force 537.3 meV/Å
point 16
DAV:  15    -0.416082183237E+03    0.20803E-05   -0.60228E-06  3536   0.363E-02
   1 F= -.41608218E+03 E0= -.41608218E+03  d E =-.113273E-35
  in kB      40.72093    40.76872    39.63954     0.19629     0.13570    -0.05707
  largest force 215.9 meV/Å
point 17
DAV:  13    -0.416073777524E+03   -0.49658E-06   -0.68433E-06  3888   0.601E-02
   1 F= -.41607378E+03 E0= -.41607378E+03  d E =-.213988E-31
  in kB      36.85711    37.13934    36.74771     1.47146     2.21936    -0.14817
  largest force 336.0 meV/Å
point 18
DAV:  14    -0.416087036066E+03    0.13921E-05   -0.24560E-06  2760   0.327E-02
   1 F= -.41608704E+03 E0= -.41608704E+03  d E =-.553645E-36
  in kB      39.00016    38.59287    38.91285     0.06721    -0.32226    -0.00962
  largest force 152.8 meV/Å
point 19
DAV:  12    -0.416078235045E+03    0.68542E-06   -0.41132E-06  3144   0.507E-02
   1 F= -.41607824E+03 E0= -.41607824E+03  d E =-.376121E-35
  in kB      38.68838    38.42497    37.92148     0.13488    -0.23885     0.21215
  largest force 134.2 meV/Å
point 20
DAV:  12    -0.416057825699E+03   -0.85343E-06   -0.20782E-05  5112   0.555E-02
   1 F= -.41605783E+03 E0= -.41605783E+03  d E =-.296679E-30
  in kB      37.94187    38.88479    38.33858    -0.30910     0.42529     0.38950
  largest force 200.6 meV/Å
point 21
DAV:  14    -0.416075335687E+03   -0.40572E-06   -0.58224E-06  2856   0.281E-02
   1 F= -.41607534E+03 E0= -.41607534E+03  d E =-.780350E-35
  in kB      40.02982    39.76252    39.66432     0.00213     0.11831     0.27071
  largest force 80.3 meV/Å
point 22
DAV:  12    -0.416078011153E+03   -0.44759E-06   -0.20728E-06  2336   0.252E-02
   1 F= -.41607801E+03 E0= -.41607801E+03  d E =-.754617E-35
  in kB      38.89417    38.84798    38.64220     0.05066     0.07313     0.06396
  largest force 60.4 meV/Å
point 23
DAV:  14    -0.416082834348E+03   -0.63762E-06   -0.26743E-06  2240   0.241E-02
   1 F= -.41608283E+03 E0= -.41608283E+03  d E =-.733255E-33
  in kB      38.38047    38.99770    39.03951    -0.15840    -0.60341    -0.04870
  largest force 123.9 meV/Å
point 24
DAV:  11    -0.416076912845E+03   -0.43132E-06   -0.59180E-06  3240   0.554E-02
   1 F= -.41607691E+03 E0= -.41607691E+03  d E =-.203765E-34
  in kB      39.06295    38.86296    38.74874    -0.12600     0.06790     0.29475
  largest force 34.2 meV/Å
point 25
DAV:  10    -0.416076099350E+03    0.10473E-05   -0.50216E-06  3056   0.533E-02
   1 F= -.41607610E+03 E0= -.41607610E+03  d E =-.419296E-34
  in kB      39.13458    39.18105    38.91516     0.05026    -0.03869     0.25565
  largest force 50.7 meV/Å
point 26
DAV:   9    -0.416075281896E+03    0.11986E-05   -0.63577E-06  3488   0.557E-02
   1 F= -.41607528E+03 E0= -.41607528E+03  d E =-.154317E-34
  in kB      39.33992    39.18883    39.25189     0.00594    -0.14071     0.20112
  largest force 19.0 meV/Å
```

The last point's cell, positions and forces are:

```
  volume of cell :      486.49
      direct lattice vectors                 reciprocal lattice vectors
     6.978160735  0.382195271 -0.523975049     0.144820562 -0.007265803  0.014894232
     0.379913111  7.903640766  0.161610786    -0.002933563  0.125590675  0.052539315
    -1.095719987 -3.722815285  8.837886932     0.008639673 -0.002727338  0.113071517

 POSITION                                       TOTAL-FORCE (eV/Angst)
 -----------------------------------------------------------------------------------
      1.79519      2.75594      4.55631         0.000241      0.000512      0.000702
      5.90638      2.12447      8.28124        -0.000698     -0.000221     -0.001028
      1.21971      5.59922      4.28936        -0.000633     -0.004819      0.000318
      0.51701      2.45840      0.15151        -0.002155     -0.001610     -0.000700
      2.11941     -2.02380      8.47843         0.001412     -0.000417      0.000080
      4.52009      1.85435      3.99130        -0.000480      0.001084     -0.000118
      4.12222      1.37575      7.60134        -0.000268      0.000024      0.001294
      1.37170      2.65509      7.57156        -0.003128      0.003562     -0.003971
      0.84450      4.17136      5.55738        -0.002089      0.000913     -0.008490
      1.80178     -0.82588      3.35476         0.001393     -0.006717      0.003712
      2.21391     -0.52451      6.93071        -0.003225     -0.002428     -0.002332
      6.41362      5.70476      2.99141        -0.001225     -0.000097     -0.000855
      6.64028      4.14956      0.87763        -0.002580      0.000904      0.000404
      3.35272      4.64731      7.33258         0.003105      0.000206     -0.001212
      3.58051      2.97736      5.33430         0.002041      0.002407      0.001977
      0.46618      1.08298      1.80402         0.003874      0.000834     -0.001258
      0.80365      1.26061      5.27782        -0.004072      0.012397     -0.013830
      2.05655      4.17509      3.23484         0.000295     -0.001391     -0.001483
      1.66343      5.60556      1.07672         0.002174     -0.000379      0.000778
      6.19378      7.32430      0.61655        -0.001208     -0.001174     -0.000217
      0.31834     -2.72176      7.86425         0.003149      0.000219      0.000859
      4.81294     -1.13370      7.29831         0.000709     -0.002256      0.001323
      4.21300      0.29823      5.18483         0.004246      0.002114     -0.004765
      5.71884      3.17517      3.19137        -0.001571      0.000965     -0.000550
      5.81196      3.66357      6.71742         0.004734      0.005192      0.001280
      2.74894      1.61667      3.23518         0.000964     -0.001405      0.003108
      2.89579      0.09766      1.14704         0.002492      0.000053     -0.000473
     -0.25318      0.43511      7.56473        -0.002375      0.000324      0.003110
     -0.06831     -1.17800      5.51869        -0.000986     -0.001337     -0.000155
      4.16575      4.93456      1.66221        -0.002315      0.000659     -0.000132
      4.43216      5.44738      5.02127         0.003478      0.006197     -0.004221
      5.40809      0.43947      2.87628         0.001057     -0.000779      0.006540
      4.85538      1.87376      0.73835         0.005055     -0.002336      0.000561
      2.32496      3.06249      0.82343         0.003917      0.005286      0.001571
      4.17692      6.52697      0.03457         0.001882      0.002252      0.001660
      0.47820      3.87530      7.09689        -0.003102     -0.006568      0.008379
      5.76585      4.42887      2.19923         0.003787      0.001888     -0.003255
      4.26486      4.22785      6.08211        -0.005401     -0.006914      0.008239
      2.50282      4.40494      1.70295        -0.003674     -0.001906      0.000014
      3.87081      0.03412      6.75924         0.005704      0.000467      0.005088
      1.99889      0.45480      2.41859        -0.003465      0.006103     -0.000849
      0.65308      0.04457      6.29775         0.001397     -0.012135      0.006733
      5.83548      0.76894      1.33429        -0.011926      0.002133     -0.007795
      5.08688     -1.06061      4.06115        -0.000529     -0.001806     -0.000040
 -----------------------------------------------------------------------------------
    total drift:                               -0.007598     -0.019561      0.010755
```

The levels, in eV, are:

```
on the mesh  k = -0.3333 0.3333 0.5000  highest filled 2.9346  lowest empty 3.7617
at an edge   k = -0.3333 0.3333 0.0000  highest filled 2.8904  lowest empty 3.8232
at an edge   k = 0.3333 0.3333 0.3333  highest filled 2.9185  lowest empty 3.8147
```

The gap is 3.7617 − 2.9346 = 0.8271 eV.

At a target of 10.00 GPa the points were:

```
point 1
DAV:  15    -0.414734886821E+03    0.14006E-05   -0.27097E-06  2920   0.300E-02
   1 F= -.41473489E+03 E0= -.41473489E+03  d E =-.773487E-33
  in kB      75.45936    72.73737    73.43580    -0.45178     0.64339    -3.81941
  largest force 586.5 meV/Å
point 2
DAV:  18    -0.414553165927E+03    0.18700E-05   -0.22218E-06  2240   0.217E-02
   1 F= -.41455317E+03 E0= -.41455317E+03  d E =-.144799E-47
  in kB      84.50950    84.48146    86.97713     0.10544     0.81215    -3.83745
  largest force 165.6 meV/Å
point 3
DAV:  16    -0.414386647185E+03    0.55752E-06   -0.25169E-06  2936   0.450E-02
   1 F= -.41438665E+03 E0= -.41438665E+03  d E =-.224576E-61
  in kB      87.98649    85.69177    88.30854     0.15535    -0.70336    -3.24848
  largest force 199.1 meV/Å
point 4
DAV:  17    -0.414266063896E+03   -0.80916E-07   -0.18090E-06  2456   0.301E-02
   1 F= -.41426606E+03 E0= -.41426606E+03  d E =-.498066E-62
  in kB      91.69978    87.89958    90.24483     0.64284    -1.12355    -2.64999
  largest force 276.6 meV/Å
point 5
DAV:  16    -0.414213127166E+03   -0.66197E-07   -0.18654E-06  2752   0.359E-02
   1 F= -.41421313E+03 E0= -.41421313E+03  d E =-.106200E-53
  in kB      91.64296    86.62943    87.28231     2.16781    -0.29682    -2.17100
  largest force 256.6 meV/Å
point 6
DAV:  15    -0.414286383191E+03   -0.16197E-05   -0.47963E-06  3048   0.377E-02
   1 F= -.41428638E+03 E0= -.41428638E+03  d E =-.857511E-38
  in kB      91.58178    90.99101    89.06512     4.73655     1.10814    -1.39172
  largest force 569.1 meV/Å
point 7
DAV:  16    -0.414445533182E+03    0.12862E-05   -0.28461E-06  2696   0.408E-02
   1 F= -.41444553E+03 E0= -.41444553E+03  d E =-.134257E-15
  in kB      87.59416    89.33743    83.72527     4.21365     2.87238    -1.49272
  largest force 328.8 meV/Å
point 8
DAV:  16    -0.414586873541E+03    0.82055E-06   -0.24727E-06  2712   0.375E-02
   1 F= -.41458687E+03 E0= -.41458687E+03  d E =-.423272E-13
  in kB      83.61495    84.51105    80.06131     4.09232     3.17220    -1.18938
  largest force 460.3 meV/Å
point 9
DAV:  16    -0.414554345486E+03   -0.67172E-06   -0.19014E-06  2504   0.335E-02
   1 F= -.41455435E+03 E0= -.41455435E+03  d E =-.189027E-61
  in kB      90.83444    88.14798    84.29285     2.76073     0.97627     0.69879
  largest force 606.9 meV/Å
point 10
DAV:  15    -0.414546070899E+03    0.14371E-05   -0.34557E-06  2808   0.413E-02
   1 F= -.41454607E+03 E0= -.41454607E+03  d E =-.233665E-61
  in kB      82.81608    85.79526    80.01373     2.08619     0.23767     1.10593
  largest force 573.8 meV/Å
point 11
DAV:  16    -0.414535204199E+03    0.11785E-05   -0.34358E-06  3136   0.515E-02
   1 F= -.41453520E+03 E0= -.41453520E+03  d E =-.226969E-60
  in kB      94.03544    94.54071    98.68188     1.51885    -3.70905    -4.76273
  largest force 1185.2 meV/Å
point 12
DAV:  16    -0.414633810897E+03   -0.17031E-05   -0.27238E-06  2800   0.376E-02
   1 F= -.41463381E+03 E0= -.41463381E+03  d E =-.316645E-45
  in kB      90.63989    92.68916    91.05021    -0.79452     1.59027     0.19719
  largest force 456.1 meV/Å
point 13
DAV:  14    -0.414660685109E+03    0.74384E-06   -0.36630E-06  2736   0.268E-02
   1 F= -.41466069E+03 E0= -.41466069E+03  d E =-.138189E-40
  in kB      91.07917    88.58387    86.48736     0.99831     0.99684     0.55793
  largest force 302.0 meV/Å
point 14
DAV:  14    -0.414678023956E+03    0.20960E-05   -0.74956E-06  3544   0.701E-02
   1 F= -.41467802E+03 E0= -.41467802E+03  d E =-.115531E-54
  in kB      86.13991    83.24294    84.81726     3.64484    -2.42318    -1.65911
  largest force 724.5 meV/Å
point 15
DAV:  15    -0.414663850712E+03    0.57214E-06   -0.26100E-06  2472   0.280E-02
   1 F= -.41466385E+03 E0= -.41466385E+03  d E =-.312194E-43
  in kB      87.15643    88.47411    88.78998     0.73401     0.00353    -0.12827
  largest force 209.6 meV/Å
point 16
DAV:  13    -0.414672286965E+03   -0.17950E-05   -0.86904E-06  3456   0.464E-02
   1 F= -.41467229E+03 E0= -.41467229E+03  d E =-.112726E-41
  in kB      91.43307    91.21257    89.22784    -0.09212    -0.61170     0.54569
  largest force 255.2 meV/Å
point 17
DAV:  13    -0.414656115697E+03    0.41274E-06   -0.15369E-05  4576   0.797E-02
   1 F= -.41465612E+03 E0= -.41465612E+03  d E =-.228044E-40
  in kB      91.28212    86.38330    83.98456    -0.79416     0.07775     0.98084
  largest force 500.7 meV/Å
point 18
DAV:  14    -0.414686110143E+03   -0.11377E-05   -0.54953E-06  3056   0.406E-02
   1 F= -.41468611E+03 E0= -.41468611E+03  d E =-.462485E-42
  in kB      87.85818    87.44145    88.33581     0.77729    -0.10915    -0.12474
  largest force 163.2 meV/Å
point 19
DAV:  12    -0.414675645064E+03   -0.14990E-06   -0.38458E-06  2736   0.451E-02
   1 F= -.41467565E+03 E0= -.41467565E+03  d E =-.311661E-42
  in kB      88.32230    88.12190    88.12690     0.18693    -0.48836     0.51029
  largest force 161.1 meV/Å
point 20
DAV:  12    -0.414679820734E+03   -0.16427E-05   -0.31304E-06  2696   0.462E-02
   1 F= -.41467982E+03 E0= -.41467982E+03  d E =-.254395E-41
  in kB      89.13496    88.41873    87.64386     0.04479     0.33194     0.05826
  largest force 71.5 meV/Å
point 21
DAV:   9    -0.414678026361E+03    0.52634E-06   -0.10801E-05  4416   0.677E-02
   1 F= -.41467803E+03 E0= -.41467803E+03  d E =-.294805E-41
  in kB      88.86848    88.86059    88.21223     0.02964    -0.07679     0.43203
  largest force 35.8 meV/Å
point 22
DAV:  10    -0.414672893727E+03   -0.17479E-06   -0.40985E-06  3288   0.665E-02
   1 F= -.41467289E+03 E0= -.41467289E+03  d E =-.813502E-42
  in kB      88.16589    87.89002    88.12036    -0.00839    -0.28724     0.21714
  largest force 49.1 meV/Å
point 23
DAV:  10    -0.414675383590E+03    0.11184E-05   -0.12113E-05  4112   0.618E-02
   1 F= -.41467538E+03 E0= -.41467538E+03  d E =-.747715E-42
  in kB      89.07252    88.49224    88.70029     0.11342    -0.09082     0.08455
  largest force 25.5 meV/Å
point 24
DAV:  11    -0.414677672221E+03    0.10935E-05   -0.23175E-06  2240   0.298E-02
   1 F= -.41467767E+03 E0= -.41467767E+03  d E =-.189609E-41
  in kB      88.25410    87.70402    87.73196     0.14484     0.23646    -0.05833
  largest force 43.2 meV/Å
point 25
DAV:   8    -0.414676193739E+03   -0.94830E-06   -0.66096E-06  3424   0.579E-02
   1 F= -.41467619E+03 E0= -.41467619E+03  d E =-.146204E-41
  in kB      88.71237    88.57889    88.43570     0.05786    -0.08010     0.17160
  largest force 18.7 meV/Å
```

The last point's cell, positions and forces are:

```
  volume of cell :      455.31
      direct lattice vectors                 reciprocal lattice vectors
     6.831593129  0.408359868 -0.531641947     0.148100367 -0.008289428  0.015755680
     0.409828330  7.706309838  0.202160584    -0.003584668  0.128572084  0.052694649
    -1.121212551 -3.578964591  8.656206499     0.009179662 -0.003511840  0.115261067

 POSITION                                       TOTAL-FORCE (eV/Angst)
 -----------------------------------------------------------------------------------
      1.68692      2.70502      4.45210         0.000618      0.000926     -0.001812
      5.72522      2.15231      8.14883        -0.000252     -0.001973      0.000096
      1.24391      5.52550      4.27374        -0.001166      0.000359      0.000896
      0.53067      2.38719      0.12830         0.001242      0.001684     -0.000772
      2.03069     -1.91013      8.33663         0.001459     -0.000770      0.001203
      4.48119      1.90562      3.96520        -0.002985      0.003229      0.004348
      3.99898      1.34323      7.51311         0.000510      0.000258     -0.000349
      1.36780      2.47949      7.35641        -0.000539     -0.000710      0.000410
      0.79406      4.09690      5.45943        -0.001320     -0.000307      0.003667
      1.85873     -0.76513      3.37682        -0.000896      0.003752     -0.001822
      2.11090     -0.51889      6.79119         0.003838      0.004661     -0.001440
      6.34476      5.68389      2.91064        -0.000714     -0.002710     -0.001759
      6.57289      4.10499      0.85007         0.001122     -0.000037     -0.000020
      3.23192      4.59753      7.22313         0.000509     -0.001228     -0.002958
      3.42230      2.89481      5.28740        -0.000306     -0.001779     -0.001410
      0.49712      1.09776      1.75891         0.001238     -0.000925      0.000148
      0.67769      1.23741      5.08172         0.000169      0.014090     -0.012309
      2.00727      4.12563      3.20505         0.002753      0.000105     -0.002929
      1.63310      5.62082      1.08675        -0.001368     -0.000958      0.000135
      6.06555      7.23830      0.59341        -0.001492     -0.003300     -0.001545
      0.29418     -2.71189      7.76788         0.002832     -0.000203      0.000303
      4.70991     -1.15886      7.09621         0.000307     -0.000289     -0.001129
      4.06606      0.35632      5.06650         0.001044      0.000331     -0.000548
      5.69857      3.16748      3.20665        -0.002937     -0.000732     -0.001373
      5.66441      3.55773      6.59828         0.001947     -0.001339      0.000209
      2.74925      1.68494      3.16599        -0.000975     -0.000144     -0.000696
      2.94550      0.13105      1.15615        -0.000956     -0.000453      0.005154
     -0.33931      0.46705      7.42388        -0.000651     -0.000122      0.002181
     -0.15469     -1.17974      5.44985         0.000539     -0.000399      0.000667
      4.10309      4.89339      1.66953        -0.002476     -0.001222     -0.000242
      4.27233      5.33021      4.86661         0.001854      0.006676     -0.006431
      5.32588      0.53043      2.83416         0.001008      0.001808      0.003405
      4.75554      2.01744      0.74063        -0.000659      0.000566      0.001068
      2.28465      3.06199      0.77547         0.000073      0.002888      0.003220
      4.10542      6.39180      0.03012        -0.000794      0.001650     -0.003132
      0.47048      3.73566      6.98658         0.004383     -0.002768     -0.003714
      5.70169      4.38452      2.17185        -0.002954      0.002097      0.000246
      4.13097      4.15424      5.97713        -0.004487     -0.003868      0.009961
      2.44635      4.38324      1.68187         0.001429     -0.002793      0.000753
      3.75655      0.03430      6.63015        -0.003049     -0.004905      0.003359
      2.01649      0.48922      2.39952         0.000701     -0.005540     -0.000663
      0.56582      0.07105      6.16283        -0.001850     -0.014151      0.009374
      5.70867      0.86224      1.28774         0.002629      0.007721     -0.004083
      4.89511     -0.98132      3.92204         0.000622      0.000826      0.000332
 -----------------------------------------------------------------------------------
    total drift:                                0.005129     -0.018173     -0.016348
```

The levels, in eV, are:

```
on the mesh  k = -0.3333 0.3333 0.5000  highest filled 3.5749  lowest empty 4.3670
at an edge   k = -0.3333 0.3333 0.0000  highest filled 3.5232  lowest empty 4.4313
at an edge   k = 0.3333 0.3333 0.3333  highest filled 3.5586  lowest empty 4.4175
```

The gap is 4.3670 − 3.5749 = 0.7921 eV.

Together, the points are:

| pressure (GPa) | volume (Å³/atom) | energy (meV/atom) | a, b, c (Å) | space group | gap (eV) | Cr–O (Å) | Cu–O (Å) | Li–O (Å) | Na–O (Å) |
| --- | --- | --- | --- | --- | --- | --- | --- | --- | --- |
| 0.000 | 12.864 | 0.00 | 7.3741, 8.2927, 10.1112 | P1 | 0.969 | 1.6492 | 1.9934 | 2.0414 | 2.2575 |
| 1.490 | 12.296 | 2.00 | 7.2043, 8.2053, 9.9959 | P1 | 0.937 | 1.6462 | 1.9838 | 2.0195 | 2.2676 |
| 5.036 | 11.056 | 15.56 | 7.0082, 7.9144, 9.6524 | P1 | 0.827 | 1.6464 | 1.9618 | 2.1075 | 2.3534 |
| 10.033 | 10.348 | 47.35 | 6.8644, 7.7198, 9.4338 | P1 | 0.792 | 1.6412 | 1.9409 | 2.0688 | 2.2952 |

By 1.49 GPa the crystal's lengths have changed by -1.49% on average, and its mean bond lengths by -0.18% for Cr–O, -0.48% for Cu–O, -1.07% for Li–O and +0.45% for Na–O. The columns of bonds follow the same pairs of atoms at every pressure, those that at rest are within 1.2 times an atom's nearest distance and under 1 Å longer than the sum of the covalent radii, or else under 1.1 times that sum, counting only a cation's distances to anions. No kind of bond shortens nearly as much as the cell, so the volume is lost largely by bending or from the spaces between the polyhedra.

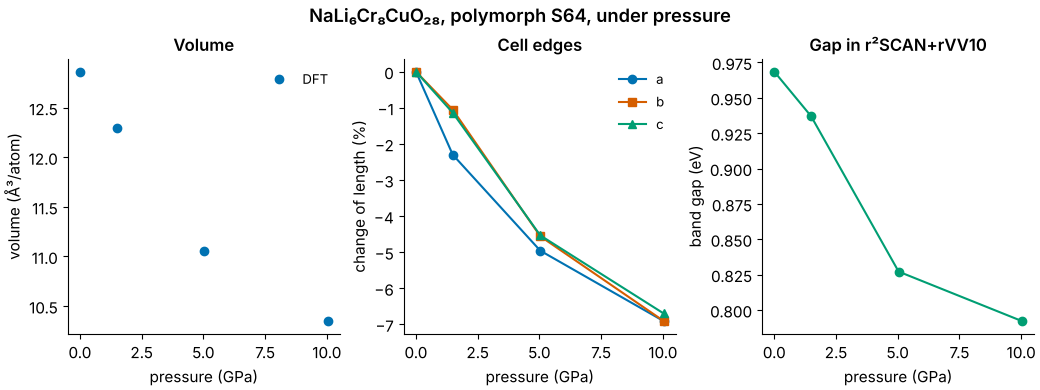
The volume of polymorph S64 against pressure (left), and the change in its cell's edges (middle) and its gap in DFT (right). That is the conventional P1 cell of these runs, whose a, b and c at rest are 7.37, 8.29 and 10.11 Å. At 10.03 GPa the volume is 19.6% smaller than at rest.

### As a strained film

The (0 0 1) planes are the lattice's most widely spaced, with the normal (0.00, 0.00, 1.00), and are the one orientation tried for a film. That plane is stretched or squeezed equally in all directions, as a substrate would hold it, with a positive misfit for a stretch, while the atoms, the thickness and the tilt of the cell's third axis relax. The cell is bulk crystal, with no surface or interface.

At a misfit of -2.0% the points were:

```
point 1
DAV:  27    -0.416305742348E+03    0.19293E-05   -0.62242E-06  3728   0.261E-02
   1 F= -.41630574E+03 E0= -.41630574E+03  d E =-.323500E-17
  in kB      53.90539    66.37983    36.61828     0.06595    -0.03848     6.51626
  largest force 1298.1 meV/Å
point 2
DAV:  17    -0.416677991754E+03    0.11266E-05   -0.46752E-06  2408   0.242E-02
   1 F= -.41667799E+03 E0= -.41667799E+03  d E =-.425159E-23
  in kB       7.94483     8.59970    -5.92853     0.39109    -0.01725     1.68092
  largest force 95.5 meV/Å
point 3
DAV:  16    -0.416677274049E+03    0.10391E-05   -0.21404E-06  2456   0.266E-02
   1 F= -.41667727E+03 E0= -.41667727E+03  d E =-.197263E-16
  in kB       1.99425     2.14615   -11.20067     0.36536    -0.20251    -0.22111
  largest force 106.0 meV/Å
point 4
DAV:  14    -0.416684215138E+03   -0.15039E-05   -0.49045E-06  2928   0.440E-02
   1 F= -.41668422E+03 E0= -.41668422E+03  d E =-.139752E-19
  in kB       5.26777     5.54975    -7.42451     0.32473     0.00288     0.75292
  largest force 27.3 meV/Å
point 5
DAV:  12    -0.416688227143E+03   -0.15784E-05   -0.36899E-06  3336   0.519E-02
   1 F= -.41668823E+03 E0= -.41668823E+03  d E =-.319826E-17
  in kB       2.57309     3.33942   -10.04388     0.21370    -0.04072     0.16691
  largest force 24.8 meV/Å
point 6
DAV:  12    -0.416689580213E+03   -0.11253E-05   -0.55507E-06  3544   0.508E-02
   1 F= -.41668958E+03 E0= -.41668958E+03  d E =-.263945E-16
  in kB       0.97127     2.56668   -11.05239     0.05913    -0.09254    -0.00789
  largest force 37.2 meV/Å
point 7
DAV:  12    -0.416689571995E+03    0.53037E-06   -0.41650E-06  2848   0.360E-02
   1 F= -.41668957E+03 E0= -.41668957E+03  d E =-.962332E-16
  in kB       0.82338     2.56553   -11.01931    -0.31751    -0.04432     0.10599
  largest force 37.9 meV/Å
point 8
DAV:  11    -0.416690655128E+03    0.52278E-06   -0.28577E-06  3272   0.408E-02
   1 F= -.41669066E+03 E0= -.41669066E+03  d E =-.292980E-16
  in kB       1.16251     2.93082   -10.79125     0.02186    -0.06144     0.08357
  largest force 14.3 meV/Å
point 9
DAV:  10    -0.416691650037E+03    0.10371E-05   -0.78213E-06  3432   0.754E-02
   1 F= -.41669165E+03 E0= -.41669165E+03  d E =-.136528E-16
  in kB       1.88722     3.87349    -9.61088    -0.07807    -0.00477     0.11702
  largest force 35.2 meV/Å
point 10
DAV:  10    -0.416691848712E+03    0.15789E-05   -0.27385E-06  2352   0.389E-02
   1 F= -.41669185E+03 E0= -.41669185E+03  d E =-.111694E-16
  in kB       1.41051     3.44690   -10.01749    -0.02540    -0.04013     0.14652
  largest force 11.1 meV/Å
```

The last point's cell, positions and forces are:

```
  volume of cell :      551.34
      direct lattice vectors                 reciprocal lattice vectors
     7.226563081  0.005477463  0.020388590     0.138368572  0.001013221  0.003199680
    -0.059586343  8.126666070  0.003364847    -0.000240570  0.123028307  0.052216105
    -0.187865081 -3.983869435  9.385677393    -0.000300493 -0.000046308  0.106519649

 POSITION                                       TOTAL-FORCE (eV/Angst)
 -----------------------------------------------------------------------------------
      2.14179      2.66120      4.95944        -0.001443      0.000816      0.001792
      0.31053      5.50161      0.12504        -0.000336      0.002251     -0.001856
      1.26970      5.47291      4.51685         0.001895      0.001012     -0.000607
      6.67189     -1.36204      9.23513        -0.000105     -0.003529      0.002368
      4.05980      1.47192      0.16472        -0.001495     -0.001029      0.000923
      4.90853      1.48877      4.54703        -0.005138     -0.002396     -0.001013
      4.46956      1.19406      8.21470         0.000805     -0.000702      0.004179
      1.21006      2.83169      8.31660        -0.001045     -0.004675     -0.000560
      1.41175      4.25500      6.07860        -0.001790      0.004168     -0.000529
      2.29664     -1.22418      3.56758         0.001750     -0.001975      0.001025
      2.64479     -0.54546      7.08549         0.002477     -0.000523     -0.000680
      6.70727      5.39062      3.64648         0.000874     -0.001374     -0.000700
      6.71738      4.00632      1.31552        -0.001557     -0.000221      0.001135
      3.77166      4.35254      7.98868         0.001348      0.002637     -0.000953
      3.90244      2.79971      5.83000        -0.002991      0.007520      0.002786
      0.87876      0.78290      2.34046        -0.001253     -0.000379     -0.002232
      1.02928      1.26946      5.79690         0.003758      0.000224      0.003415
      2.04017      3.89054      3.41781        -0.003209      0.001192     -0.001570
      1.98404      5.20997      1.11434        -0.000070      0.000162     -0.001429
      6.56752      6.94627      1.10152         0.001611     -0.003041      0.002981
      0.57027     -2.76094      8.32734        -0.004301      0.001899      0.006083
      4.98004     -1.34828      8.19985         0.002030     -0.001686     -0.000703
      5.06751      0.04371      5.91469         0.001976      0.001672      0.001085
      5.79323      2.91212      3.54749        -0.004615      0.000684     -0.005390
      6.18923      3.53317      7.03576        -0.001830     -0.002101     -0.002267
      3.12572      1.26120      3.78933        -0.003316      0.001812     -0.001003
      3.33494      0.00678      1.47203         0.001438      0.000651      0.001975
      0.18761      0.15611      8.04163         0.000328     -0.001980      0.000152
      0.34949     -1.26968      5.78325         0.003349      0.000688     -0.001225
      4.35962      4.93882      2.33903         0.002717     -0.001890      0.003236
      4.64939      5.34370      5.65822         0.004102     -0.000991      0.002006
      5.71573     -0.09824      3.35022        -0.001055      0.000385      0.002826
      5.80329      1.31156      1.07144        -0.003251     -0.000326     -0.000586
      3.06375      2.82762      1.19721        -0.001961     -0.001896      0.001781
      3.23914      2.57361      9.35300         0.010209     -0.000897     -0.004307
      0.57260      4.02868      7.45049        -0.002851     -0.003120     -0.006684
      5.94686      4.26596      2.71592        -0.005091      0.002107     -0.000600
      4.57617      4.03789      6.62204         0.001626     -0.006317     -0.003791
      2.81672      4.17554      2.02160        -0.005620     -0.000026     -0.001348
      4.31571     -0.14095      7.36171         0.008114      0.006640      0.001711
      2.44886      0.17615      2.80841         0.001701      0.006503     -0.001098
      1.01361     -0.07096      6.66662         0.005039     -0.002638     -0.002170
      6.52714      0.17238      1.94952        -0.002045      0.001019      0.001722
      5.81344     -1.43251      4.78483        -0.000782     -0.000326      0.000120
 -----------------------------------------------------------------------------------
    total drift:                                0.029338      0.010106      0.004427
```

The levels, in eV, are:

```
on the mesh  k = -0.3333 0.3333 0.0000  highest filled 1.7084  lowest empty 2.6663
on the mesh  k = 0.3333 0.3333 0.5000  highest filled 1.6922  lowest empty 2.6530
at an edge   k = -0.3333 0.3333 0.0000  highest filled 1.7083  lowest empty 2.6664
at an edge   k = 0.3333 0.3333 0.3333  highest filled 1.6922  lowest empty 2.6533
```

The gap is 2.6530 − 1.7084 = 0.9446 eV.

At a misfit of +2.0% the points were:

```
point 1
DAV:  26    -0.416298996080E+03   -0.10162E-06   -0.10258E-05  3648   0.195E-02
   1 F= -.41629900E+03 E0= -.41629900E+03  d E =-.216432E-18
  in kB     -62.60807   -74.66450   -48.08801     0.01121    -0.00497    -4.13391
  largest force 1143.0 meV/Å
point 2
DAV:  15    -0.416655120928E+03   -0.17671E-05   -0.19574E-06  2808   0.299E-02
   1 F= -.41665512E+03 E0= -.41665512E+03  d E =-.978411E-49
  in kB     -21.63440   -20.85863   -10.30202    -0.30128    -0.14459    -0.15302
  largest force 85.9 meV/Å
point 3
DAV:  12    -0.416666240671E+03    0.21642E-05   -0.13040E-05  4784   0.789E-02
   1 F= -.41666624E+03 E0= -.41666624E+03  d E =-.208997E-32
  in kB     -19.67465   -22.30144   -10.24769    -0.08034    -0.04026     0.33230
  largest force 30.2 meV/Å
point 4
DAV:  12    -0.416667294541E+03    0.20018E-05   -0.21383E-06  2624   0.295E-02
   1 F= -.41666729E+03 E0= -.41666729E+03  d E =-.684899E-29
  in kB     -18.74820   -21.86277    -9.46501    -0.15701    -0.01014     0.15533
  largest force 31.2 meV/Å
point 5
DAV:  10    -0.416667218114E+03    0.15946E-05   -0.67136E-06  3424   0.671E-02
   1 F= -.41666722E+03 E0= -.41666722E+03  d E =-.816529E-28
  in kB     -18.77747   -21.68808    -9.40907    -0.09133    -0.02403     0.17943
  largest force 13.6 meV/Å
point 6
DAV:   9    -0.416667087093E+03   -0.61840E-06   -0.16784E-05  4648   0.921E-02
   1 F= -.41666709E+03 E0= -.41666709E+03  d E =-.765610E-27
  in kB     -19.11253   -21.85922    -9.82052    -0.07324    -0.06743     0.20937
  largest force 18.7 meV/Å
point 7
DAV:   9    -0.416667242256E+03    0.15994E-05   -0.24241E-06  2576   0.385E-02
   1 F= -.41666724E+03 E0= -.41666724E+03  d E =-.281887E-27
  in kB     -18.83955   -21.80408    -9.79730    -0.05035    -0.03507     0.20268
  largest force 7.9 meV/Å
point 8
DAV:  10    -0.416666225011E+03    0.13193E-05   -0.14949E-05  4616   0.738E-02
   1 F= -.41666623E+03 E0= -.41666623E+03  d E =-.260781E-28
  in kB     -18.56463   -22.17805    -9.84901     0.03218    -0.02791     0.02219
  largest force 30.8 meV/Å
point 9
DAV:  11    -0.416667434037E+03    0.14211E-05   -0.36196E-06  3160   0.521E-02
   1 F= -.41666743E+03 E0= -.41666743E+03  d E =-.135162E-27
  in kB     -18.58377   -21.69880    -9.46800    -0.07151    -0.02537     0.14751
  largest force 17.7 meV/Å
```

The last point's cell, positions and forces are:

```
  volume of cell :      580.45
      direct lattice vectors                 reciprocal lattice vectors
     7.521554889  0.005710637 -0.014137403     0.132957880  0.000974377  0.003929527
    -0.062016251  8.458367332  0.000994380     0.000011302  0.118219888  0.053766406
    -0.239238582 -4.149428280  9.123683136     0.000206021 -0.000011375  0.109605088

 POSITION                                       TOTAL-FORCE (eV/Angst)
 -----------------------------------------------------------------------------------
      2.22188      2.78780      4.82896        -0.004177     -0.002167     -0.002490
      0.38987      5.70188      0.16694         0.005459     -0.008013     -0.008554
      1.27601      5.70372      4.33313         0.001590      0.002358      0.002017
      6.84299     -1.39939      8.91722        -0.011443      0.002087      0.001113
      4.30142      1.52725      0.20219        -0.000704     -0.002925      0.017467
      5.05956      1.53713      4.37594         0.001439      0.000194     -0.000609
      4.40191      1.20655      7.93225        -0.000630     -0.001447     -0.001632
      1.12805      3.04108      8.13207        -0.000579      0.002346     -0.002124
      1.33065      4.41038      5.86832        -0.001225     -0.000704      0.002598
      2.36667     -1.24775      3.43277         0.001107      0.004779     -0.002690
      2.68935     -0.65021      6.84702        -0.002314     -0.000267      0.000105
      6.91722      5.56324      3.55591         0.000222     -0.001561     -0.003546
      6.94643      4.20251      1.23814        -0.001673     -0.000663     -0.001462
      4.01371      4.53661      7.77854        -0.001140      0.001991      0.000833
      4.03040      3.04776      5.58044        -0.000118      0.002000      0.001823
      0.93530      0.78590      2.29229         0.004482     -0.001693     -0.000948
      1.15094      1.29355      5.67083         0.000117     -0.003512      0.002131
      2.19499      4.09099      3.31475         0.000861     -0.000272     -0.001516
      2.16734      5.32839      0.97749        -0.001611      0.000210      0.001258
      6.92845      7.25257      1.06305         0.000039      0.000820      0.000273
      0.38250     -2.90228      8.03824         0.001177     -0.004055     -0.001416
      5.05885     -1.31411      8.04037         0.001518      0.001435     -0.000665
      5.15003     -0.00710      5.72235         0.000483      0.001807      0.000109
      5.99162      3.06699      3.43489         0.001121      0.002465     -0.000935
      6.38812      3.62483      6.75260         0.004758      0.000665      0.001023
      3.21485      1.24247      3.72850        -0.000817     -0.000243     -0.002047
      3.41718      0.05087      1.38904        -0.001817      0.000999      0.001556
      0.23158      0.11917      7.84234         0.001747     -0.000772     -0.001387
      0.34748     -1.22543      5.54352         0.000453      0.002708      0.002881
      4.55009      5.09576      2.25718        -0.003797     -0.002804      0.000337
      4.91236      5.57376      5.49784        -0.000422     -0.002553      0.002352
      6.03979     -0.09676      3.26882         0.000546      0.001883     -0.001516
      6.11362      1.28674      0.99901         0.001197      0.000360      0.000028
      3.26989      2.94620      1.17493         0.002427      0.000789     -0.001019
      3.22918      2.73469      9.00095        -0.002318      0.003155     -0.003516
      0.45715      4.18773      7.21964        -0.007912     -0.001311      0.000788
      6.14950      4.43943      2.62909         0.003310      0.003625      0.008179
      4.78646      4.22391      6.39434        -0.002101      0.003775     -0.006409
      3.00465      4.33090      1.92903         0.013585      0.006357      0.003693
      4.34697     -0.17439      7.14299        -0.006844     -0.003851     -0.003294
      2.52210      0.18184      2.72644         0.002615     -0.002537      0.000837
      1.06642     -0.08955      6.46793         0.005361     -0.004801      0.001140
      6.87025      0.16585      1.87834        -0.004584     -0.001792     -0.004882
      6.04497     -1.49312      4.65850         0.000612      0.001136      0.000118
 -----------------------------------------------------------------------------------
    total drift:                               -0.016826     -0.025926     -0.012635
```

The levels, in eV, are:

```
on the mesh  k = 0.3333 0.3333 0.0000  highest filled 1.3343  lowest empty 2.3437
on the mesh  k = 0.3333 0.3333 0.5000  highest filled 1.3200  lowest empty 2.3220
at an edge   k = -0.3333 0.3333 0.0000  highest filled 1.3329  lowest empty 2.3273
at an edge   k = 0.3333 0.3333 0.3333  highest filled 1.3181  lowest empty 2.3207
```

The gap is 2.3207 − 1.3343 = 0.9864 eV.

The stress that the unstrained cell keeps does work on any strain, which would favour one sign. So the strain energy is the energy less V₀ σ₀:ε, where ε is the whole strain of the relaxed cell. Together, the points are:

| misfit (%) | energy (meV/atom) | strain energy (meV/atom) | from the elastic tensor (meV/atom) | mean tension in the plane (GPa) | strain along the normal (%) | space group | gap (eV) |
| --- | --- | --- | --- | --- | --- | --- | --- |
| -2.0 | 1.54 | 1.87 | 1.81 | -1.238 | 1.42 | P1 | 0.945 |
| 0.0 | 0.00 | 0.00 | 0.00 | 0.000 | 0.00 | P1 | 0.969 |
| 2.0 | 2.10 | 1.77 | 1.81 | 1.060 | -1.43 | P1 | 0.986 |

The elastic tensor gives this plane a biaxial modulus M of 56.4 GPa, an energy of M e² per volume, and a strain along the normal of -0.70 e. The strain energies depart from that as the response stops being linear.

A strain can split a band edge or change which band it is, so the gap's slope is given for each side, from the unstrained point and the nearest other. For each 1% by which the misfit rises it is +12 meV when squeezed and +9 meV when stretched.

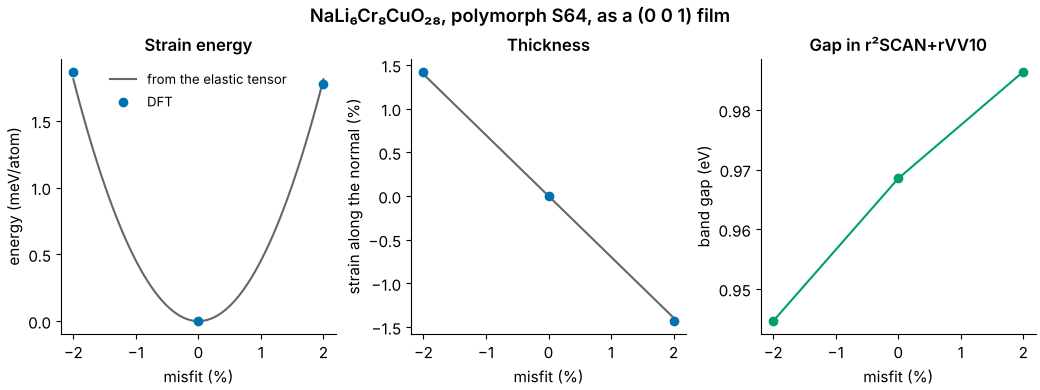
The strain energy of polymorph S64 when its (0 0 1) plane is stretched or squeezed equally in all directions (left), and its strain along the normal (middle) and its gap in DFT (right). The grey lines are what the elastic tensor predicts.

Between 1.49 and 5.04 GPa an atom of O moves by 0.77 Å, so the structure has rearranged, and any fits, slopes and changes of lengths use only the points before that.

Too few pressures are left for a fit.

### How far to trust it

These runs follow this polymorph alone, in its own cell and symmetry, so they would miss most transitions. These gaps are those of r²SCAN+rVV10, which are usually too small, so their changes mean more than their sizes.

These gaps miss the band edges that this polymorph's band structure has, and at rest are a few per cent too wide by that, so their slopes may be those of other levels.

Further known sources of error: the mesh of k-points or wave vectors.

## Ideal strength of NaLi6Cr8CuO28, polymorph S64

The ideal strength is the highest stress that a perfect crystal bears before it gives way. A real one fails at its flaws far sooner, but the ideal strength sets the limit, and shows which bonds go first and whether shear or tension is the easier way to fail.

The settings and the unstrained structure are those of the elastic constants: VASP with plane waves up to 600 eV and r²SCAN+rVV10, in a cell of 44 atoms with a 3×3×2 k-mesh. There is no spin polarisation or spin–orbit coupling. A load is applied in steps, each to the last one's relaxed cell. One strain is imposed, and the other five and the atoms relax until those stresses match the unstrained cell's, to forces under 10 meV/Å, or 20 after eight points. A relaxation starts from a guess in the open learned potential PET-OMat, where that stays near the start. That guess could break a bond too soon, so where the stress falls by over 3% straight after its highest, the step is done again without it. A load ends once its stress has fallen by about 2% from its highest, or after twelve steps, or at a step that doesn't settle. So only the first peak is found, which may be a slip or a change of structure rather than a fracture. The first pull is across the most widely spaced planes. The shear slides the most widely spaced planes along their shortest repeat, in one sense only. The cell keeps whatever symmetry the load leaves it, so a weaker way of failing that breaks that symmetry, or needs a larger cell, would be missed. The numbers of k-points and of points in the Fourier grids stay as they were, so along a stretch the k-mesh gets finer and the grids coarser.

For each point the listings have VASP's last cycle, its energy in eV and its stress, and then the largest force. The stress is in kbar, in the order xx, yy, zz, xy, yz, zx, and is positive in compression. In the tables it is multiplied by −0.1 and resolved on the load. It is the true stress, and the strain is the engineering one. Normal stresses first have the finite basis's offset taken off, which is 0.814 GPa, with tension positive, times the unstrained volume over the cell's own. The unstrained cell keeps a stress of 0.151 0.169 0.170 0.004 -0.018 0.003 GPa, with tension positive and in the order xx, yy, zz, yz, xz, xy. Indices are the conventional cell's, and Cartesian directions refer to the frame that has x along a and y in the plane of a and b. The unstrained cell's last point was:

```
DAV:  14    -0.416759714461E+03   -0.97134E-08   -0.86014E-08  2096   0.353E-03
   1 F= -.41675971E+03 E0= -.41675971E+03  d E =-.223765E-62
  in kB      -9.65157    -9.82762    -9.84199    -0.02772    -0.03832     0.17769
```

Gaps are followed on the k-mesh alone, whose points are in the calculated cell's reciprocal vectors, so the true one may be smaller.

The levels, in eV, are:

```
on the mesh  k = 0.3333 0.3333 0.0000  highest filled 1.5110  lowest empty 2.5032
on the mesh  k = 0.3333 0.3333 0.5000  highest filled 1.4960  lowest empty 2.4804
```

The gap is 2.4804 − 1.5110 = 0.9694 eV.

### The pull across (0 0 1)

In Cartesian axes the pull is along (0.00, 0.00, 1.00). Each step adds a strain of 4% to the last cell. Step 3, where the stress falls, started without a guess.

Step 1:

```
point 1
DAV:  40    -0.416052245021E+03   -0.83819E-08   -0.13349E-06  2312   0.174E-02
   1 F= -.41605225E+03 E0= -.41605225E+03  d E =-.215972E-31
  in kB     -40.98962   -52.85799  -102.84561     0.20619    -0.26472    17.63239
  largest force 1682.8 meV/Å
point 2
DAV:  15    -0.416586049258E+03   -0.11017E-05   -0.27208E-06  3088   0.342E-02
   1 F= -.41658605E+03 E0= -.41658605E+03  d E =-.229538E-49
  in kB      -8.10005   -10.20923   -28.48132     0.01214    -0.12059     0.19252
  largest force 234.7 meV/Å
point 3
DAV:  15    -0.416607541827E+03    0.12295E-05   -0.24899E-06  3144   0.366E-02
   1 F= -.41660754E+03 E0= -.41660754E+03  d E =-.564585E-55
  in kB     -10.31131   -11.07121   -30.73726    -0.15711     0.06953     0.07752
  largest force 135.1 meV/Å
point 4
DAV:  12    -0.416610835819E+03    0.33221E-06   -0.55183E-06  3776   0.533E-02
   1 F= -.41661084E+03 E0= -.41661084E+03  d E =-.619841E-60
  in kB      -9.77010    -9.47719   -30.66320     0.10003    -0.14583     0.39894
  largest force 39.3 meV/Å
point 5
DAV:  11    -0.416610913981E+03   -0.59380E-06   -0.85384E-06  4064   0.463E-02
   1 F= -.41661091E+03 E0= -.41661091E+03  d E =-.782596E-60
  in kB      -9.38207    -9.86090   -29.91699     0.03193    -0.09920     0.05568
  largest force 39.5 meV/Å
point 6
DAV:  12    -0.416610073693E+03    0.55551E-06   -0.41244E-06  3528   0.534E-02
   1 F= -.41661007E+03 E0= -.41661007E+03  d E =-.414707E-57
  in kB      -9.87646   -10.69979   -29.53231    -0.03057    -0.10740    -0.17844
  largest force 81.5 meV/Å
point 7
DAV:   9    -0.416610849998E+03   -0.84182E-06   -0.10983E-05  4136   0.779E-02
   1 F= -.41661085E+03 E0= -.41661085E+03  d E =-.179524E-56
  in kB      -9.54019    -9.77159   -29.33067    -0.03650     0.01272    -0.00769
  largest force 18.5 meV/Å
point 8
DAV:  12    -0.416610982233E+03   -0.20852E-06   -0.26841E-06  2288   0.270E-02
   1 F= -.41661098E+03 E0= -.41661098E+03  d E =-.250535E-57
  in kB      -9.74782    -9.61473   -29.56934    -0.05122    -0.03121     0.07645
  largest force 16.9 meV/Å
point 9
DAV:  11    -0.416610869201E+03    0.68499E-06   -0.28809E-06  2288   0.363E-02
   1 F= -.41661087E+03 E0= -.41661087E+03  d E =-.363800E-57
  in kB      -9.68976    -9.84894   -29.59184    -0.06400    -0.05078     0.03512
  largest force 11.7 meV/Å
```

The last point's cell, positions and forces are:

```
  volume of cell :      576.42
      direct lattice vectors                 reciprocal lattice vectors
     7.330171196  0.029158422  0.106080060     0.136397978  0.000563624  0.001536935
    -0.033819314  8.170138553  0.005206857    -0.001223345  0.122359442  0.050900404
    -0.091864715 -4.003035635  9.620686421    -0.001503296 -0.000072437  0.103898193

 POSITION                                       TOTAL-FORCE (eV/Angst)
 -----------------------------------------------------------------------------------
      2.26819      2.69984      5.11638         0.000705     -0.001657      0.000847
      0.43679      5.49813      0.18882         0.000243      0.000369      0.001262
      1.32065      5.50011      4.63051         0.000767      0.000954      0.000328
      6.81578     -1.31904      9.51938        -0.004053      0.000646     -0.001940
      4.20675      1.49277      0.25720         0.002535     -0.002627     -0.001487
      4.99473      1.51378      4.69907        -0.001474      0.002269      0.001065
      4.33002      1.21168      8.34050        -0.004258      0.003438      0.002147
      1.27102      2.86814      8.51646        -0.000072     -0.000692      0.000283
      1.43930      4.25348      6.22999        -0.002106     -0.001245      0.000401
      2.29825     -1.19237      3.64397         0.001995      0.000971      0.001570
      2.75061     -0.72996      7.22353         0.001087     -0.002182     -0.001732
      6.84850      5.42561      3.82246         0.000503     -0.000314     -0.001546
      6.84877      4.07630      1.45403        -0.001016      0.001417     -0.000358
      3.96784      4.40174      8.21544         0.000261      0.000038     -0.000763
      4.03113      2.91298      5.98104        -0.002050     -0.000560     -0.001535
      0.94412      0.85722      2.43501        -0.000896      0.000509      0.000408
      1.25789      1.24551      6.04442        -0.000542     -0.000310     -0.001486
      2.16886      3.94875      3.53410         0.003194      0.001504     -0.001352
      2.11910      5.23072      1.19570         0.000843     -0.000164      0.000525
      6.85650      7.02252      1.31548         0.000504      0.000222     -0.000915
      0.48899     -2.80655      8.43403        -0.001444     -0.000441      0.000072
      5.10796     -1.26116      8.49180         0.001019     -0.002163      0.001950
      5.16676      0.05574      6.12835         0.000258      0.000278     -0.002892
      5.89830      2.95904      3.66805         0.001555      0.000850     -0.001029
      6.33953      3.45675      7.25896        -0.000267     -0.001814      0.003025
      3.20790      1.26283      3.91276         0.000395     -0.000022     -0.000823
      3.39680      0.02831      1.57044         0.000505      0.000639      0.001311
      0.35193      0.12274      8.25715        -0.000514     -0.001124     -0.000221
      0.40020     -1.23845      5.92545        -0.001355     -0.000057     -0.000837
      4.49168      5.00715      2.49121         0.000993      0.000814     -0.001027
      4.92460      5.41053      5.93480         0.001687      0.002460     -0.001260
      5.89197     -0.06102      3.52232        -0.001067     -0.001631      0.002419
      5.95565      1.30305      1.19172         0.000133      0.002256     -0.001269
      3.24476      2.87095      1.34960         0.001768      0.000610     -0.000320
      3.28573      2.68041      9.58058         0.002047      0.001359      0.003100
      0.59599      4.00928      7.59936        -0.005656     -0.007948     -0.001562
      6.08003      4.32659      2.86273         0.003495      0.000321     -0.003251
      4.76019      4.07397      6.84074        -0.003863     -0.002118      0.008003
      2.95945      4.23010      2.14181         0.004553      0.002824      0.004200
      4.37344     -0.16693      7.55235        -0.008890     -0.003810     -0.006591
      2.50534      0.21246      2.90641         0.006994      0.005532      0.006333
      1.14215     -0.12333      6.85794        -0.004839     -0.002833     -0.004407
      6.71075      0.21846      2.12109         0.006069      0.003708      0.000138
      5.98145     -1.39092      4.97515         0.000253     -0.000276     -0.000784
 -----------------------------------------------------------------------------------
    total drift:                                0.021356      0.002368      0.019616
```

The levels, in eV, are:

```
on the mesh  k = 0.3333 0.3333 0.0000  highest filled 1.3855  lowest empty 2.3851
on the mesh  k = 0.3333 0.3333 0.5000  highest filled 1.3732  lowest empty 2.3670
```

The gap is 2.3670 − 1.3855 = 0.9815 eV.

Step 2:

```
point 1
DAV:   5    -0.415613037543E+03    0.94430E-06   -0.46789E-06  2240   0.203E-02
   1 F= -.41561304E+03 E0= -.41561304E+03  d E =-.656586E-18
  in kB     -40.12844   -50.83342  -120.88707     0.28579    -0.12335    16.21733
  largest force 1685.2 meV/Å
point 2
DAV:  32    -0.416148631889E+03    0.16626E-07   -0.65529E-06  3450   0.238E-02
   1 F= -.41614863E+03 E0= -.41614863E+03  d E =-.313147E-22
  in kB      -6.93668    -8.84854   -47.21336     0.19887    -0.09633    -0.63692
  largest force 236.9 meV/Å
point 3
DAV:  16    -0.416164121493E+03    0.80660E-06   -0.23623E-06  2550   0.225E-02
   1 F= -.41616412E+03 E0= -.41616412E+03  d E =-.538961E-17
  in kB      -9.82830   -10.50204   -50.98602    -0.05694     0.03632     0.30809
  largest force 55.0 meV/Å
point 4
DAV:  13    -0.416165568862E+03    0.13175E-05   -0.13132E-05  5205   0.681E-02
   1 F= -.41616557E+03 E0= -.41616557E+03  d E =-.220726E-22
  in kB     -10.25612   -10.64306   -51.73714     0.16694    -0.25592     0.54106
  largest force 139.3 meV/Å
point 5
DAV:  11    -0.416167561784E+03    0.21055E-05   -0.10517E-05  4830   0.646E-02
   1 F= -.41616756E+03 E0= -.41616756E+03  d E =-.150862E-18
  in kB      -9.37461    -9.44050   -50.09921     0.01441     0.00946     0.19934
  largest force 31.2 meV/Å
point 6
DAV:  12    -0.416166711935E+03   -0.12257E-05   -0.33690E-06  2550   0.292E-02
   1 F= -.41616671E+03 E0= -.41616671E+03  d E =-.134515E-17
  in kB      -9.43415    -9.68208   -49.63883    -0.08499    -0.11740    -0.00970
  largest force 26.2 meV/Å
point 7
DAV:   9    -0.416167402327E+03   -0.25785E-06   -0.20632E-05  5040   0.928E-02
   1 F= -.41616740E+03 E0= -.41616740E+03  d E =-.486627E-18
  in kB      -9.35330    -9.55933   -49.66935     0.00052    -0.02735     0.04101
  largest force 10.3 meV/Å
point 8
DAV:   9    -0.416167355562E+03    0.92226E-06   -0.36218E-06  3090   0.468E-02
   1 F= -.41616736E+03 E0= -.41616736E+03  d E =-.469966E-18
  in kB      -9.77033    -9.97961   -50.06068    -0.07680    -0.14565     0.02835
  largest force 14.0 meV/Å
point 9
DAV:   8    -0.416167700693E+03   -0.13222E-05   -0.21545E-05  6345   0.651E-02
   1 F= -.41616770E+03 E0= -.41616770E+03  d E =-.317368E-18
  in kB      -9.22915    -9.42885   -49.63133    -0.01016    -0.06990     0.10345
  largest force 4.7 meV/Å
```

The last point's cell, positions and forces are:

```
  volume of cell :      587.56
      direct lattice vectors                 reciprocal lattice vectors
     7.290183710  0.049653689  0.198922196     0.137174684  0.000181475 -0.000189300
    -0.010627452  8.053854728  0.019833912    -0.002174682  0.124041256  0.048736260
     0.018993077 -3.927808658  9.997722887    -0.002725016 -0.000249689  0.099929858

 POSITION                                       TOTAL-FORCE (eV/Angst)
 -----------------------------------------------------------------------------------
      2.34561      2.68078      5.35608         0.003093     -0.002236      0.002242
      0.50341      5.41120      0.25007         0.001374     -0.001025     -0.000281
      1.36133      5.43120      4.84683        -0.000090      0.000552     -0.001357
      6.86162     -1.26352      9.93398         0.000130     -0.002112      0.000446
      4.23107      1.51420      0.37673        -0.000314      0.002271     -0.001088
      5.00986      1.51722      4.93755        -0.002793     -0.002072      0.003187
      4.21207      1.22260      8.61084        -0.000333     -0.000935     -0.000980
      1.35801      2.81741      8.83867         0.000271      0.000061     -0.000266
      1.49895      4.17873      6.50751         0.000533      0.000461      0.001696
      2.28788     -1.14972      3.78496        -0.000603      0.000513     -0.000155
      2.81923     -0.82876      7.49020         0.000688     -0.000070     -0.001140
      6.87969      5.38749      4.05080        -0.000994      0.001087      0.000135
      6.86359      4.06421      1.63825         0.000071      0.000356     -0.001159
      4.05179      4.34825      8.54571        -0.000656      0.000475      0.001829
      4.09517      2.90416      6.25557        -0.000144     -0.000224     -0.000795
      0.98441      0.92078      2.56632        -0.000915      0.000855      0.000546
      1.40892      1.22532      6.35904         0.000745      0.001356     -0.000850
      2.21636      3.92597      3.71253         0.000019     -0.000357     -0.000191
      2.16441      5.20489      1.34977        -0.000081     -0.000108      0.000714
      6.94647      6.96409      1.55422        -0.000826     -0.001256     -0.001224
      0.46425     -2.78387      8.67759         0.000705     -0.000107     -0.000271
      5.15279     -1.18318      8.87785         0.000847      0.000701      0.000302
      5.20938      0.08844      6.45042         0.000434      0.000800     -0.000537
      5.90495      2.94197      3.85048        -0.000568     -0.000907     -0.000207
      6.38942      3.31889      7.61818         0.000693     -0.000377      0.000495
      3.25046      1.27531      4.06202        -0.000552     -0.000013     -0.000767
      3.41317      0.03258      1.69635        -0.001458     -0.000048      0.002028
      0.47034      0.10555      8.56534         0.000807      0.000143     -0.000223
      0.45859     -1.21373      6.17825         0.000178     -0.000353     -0.000429
      4.52680      5.01082      2.69014        -0.000660      0.000870     -0.000328
      5.08015      5.35740      6.30117        -0.000056      0.001801     -0.000660
      5.91241     -0.02136      3.74288        -0.001031     -0.000218     -0.000089
      5.96541      1.32493      1.36372        -0.001111     -0.000196     -0.000352
      3.31838      2.86882      1.52948        -0.000799      0.001153      0.000960
      3.34060      2.71150      9.99137         0.001664      0.000211     -0.000259
      0.66107      3.91231      7.87843        -0.002195     -0.001125     -0.002444
      6.10998      4.31422      3.05921         0.001423      0.000048      0.000930
      4.84348      4.01044      7.17305        -0.001013     -0.001146     -0.001084
      3.00508      4.22331      2.31983         0.000834      0.000542      0.000247
      4.39710     -0.16546      7.86317        -0.004136     -0.000110     -0.000424
      2.53399      0.24488      3.04209         0.004304     -0.000431      0.001184
      1.23164     -0.15086      7.14738        -0.000525     -0.001547      0.000347
      6.72456      0.27304      2.33385         0.002362      0.002674      0.001386
      6.02824     -1.31853      5.23596         0.000676      0.000043     -0.001115
 -----------------------------------------------------------------------------------
    total drift:                               -0.009746      0.000379      0.020847
```

The levels, in eV, are:

```
on the mesh  k = 0.3333 0.3333 0.0000  highest filled 1.2705  lowest empty 2.2795
on the mesh  k = -0.3333 0.3333 0.0000  highest filled 1.2691  lowest empty 2.2695
```

The gap is 2.2695 − 1.2705 = 0.9990 eV.

Step 3:

```
point 1
DAV:  40    -0.414859966053E+03    0.20659E-06   -0.56591E-06  3160   0.196E-02
   1 F= -.41485997E+03 E0= -.41485997E+03  d E =-.151698E-79
  in kB     -39.08720   -48.14496  -139.19056     0.26587     0.15131    14.99468
  largest force 1699.2 meV/Å
point 2
DAV:  19    -0.415419870408E+03    0.15590E-05   -0.26234E-06  2480   0.228E-02
   1 F= -.41541987E+03 E0= -.41541987E+03  d E =-.739873E-35
  in kB      -5.58828    -7.37847   -61.54965     0.16873     0.89211    -1.70982
  largest force 262.9 meV/Å
point 3
DAV:  16    -0.415455795816E+03    0.90818E-06   -0.34760E-06  3128   0.351E-02
   1 F= -.41545580E+03 E0= -.41545580E+03  d E =-.278895E-35
  in kB      -8.47797    -8.20091   -61.13983     0.57372     0.66647    -0.70330
  largest force 119.3 meV/Å
point 4
DAV:  17    -0.415488660386E+03    0.11871E-05   -0.34923E-06  2912   0.401E-02
   1 F= -.41548866E+03 E0= -.41548866E+03  d E =-.123072E-42
  in kB     -11.18133   -10.02236   -58.85797     0.41307     0.52337     0.82910
  largest force 215.9 meV/Å
point 5
DAV:  18    -0.415515398854E+03   -0.26896E-06   -0.30125E-06  2720   0.254E-02
   1 F= -.41551540E+03 E0= -.41551540E+03  d E =-.857136E-44
  in kB     -10.11361    -8.96503   -50.94673     0.08789     0.85106     0.26128
  largest force 148.4 meV/Å
point 6
DAV:  18    -0.415519504358E+03    0.95741E-06   -0.29369E-06  2600   0.249E-02
   1 F= -.41551950E+03 E0= -.41551950E+03  d E =-.172431E-38
  in kB      -8.77865    -8.52529   -43.43600     0.04031     0.14771    -0.30714
  largest force 164.2 meV/Å
point 7
DAV:  13    -0.415523146243E+03   -0.18631E-05   -0.47778E-06  3304   0.451E-02
   1 F= -.41552315E+03 E0= -.41552315E+03  d E =-.544485E-40
  in kB      -8.93179    -9.21047   -44.68205     0.18462    -1.04206     0.19846
  largest force 68.3 meV/Å
point 8
DAV:  12    -0.415524524992E+03   -0.79501E-06   -0.53200E-06  3432   0.544E-02
   1 F= -.41552452E+03 E0= -.41552452E+03  d E =-.348763E-41
  in kB      -9.43501    -9.59636   -46.50393    -0.14638    -0.82990     0.25736
  largest force 50.2 meV/Å
point 9
DAV:  11    -0.415525435893E+03   -0.72600E-07   -0.80541E-06  3880   0.692E-02
   1 F= -.41552544E+03 E0= -.41552544E+03  d E =-.512875E-42
  in kB      -9.11817    -9.14353   -45.32981    -0.03359    -0.66351    -0.00441
  largest force 40.7 meV/Å
point 10
DAV:  11    -0.415525570868E+03   -0.76466E-06   -0.59880E-06  3536   0.563E-02
   1 F= -.41552557E+03 E0= -.41552557E+03  d E =-.157573E-40
  in kB      -8.88989    -9.29776   -45.61981    -0.03970    -0.82629     0.05393
  largest force 25.6 meV/Å
point 11
DAV:  11    -0.415525791282E+03    0.82258E-06   -0.31914E-06  2808   0.358E-02
   1 F= -.41552579E+03 E0= -.41552579E+03  d E =-.119372E-41
  in kB      -9.09426    -9.22197   -45.34622    -0.05668    -0.81256     0.04265
  largest force 18.9 meV/Å
```

The last point's cell, positions and forces are:

```
  volume of cell :      613.84
      direct lattice vectors                 reciprocal lattice vectors
     7.339263816  0.104086931  0.261235585     0.136302630 -0.000625216 -0.001132618
     0.039942756  8.054019028  0.360933801    -0.003219388  0.122308192  0.041714268
     0.069025597 -3.487937344 10.232123076    -0.003366370 -0.004298407  0.096288892

 POSITION                                       TOTAL-FORCE (eV/Angst)
 -----------------------------------------------------------------------------------
      2.40854      2.89538      5.69079         0.000273     -0.000216     -0.000560
      0.62656      5.72853      0.89547         0.001315      0.003113      0.002197
      1.43971      5.64443      5.30774         0.000295     -0.002277      0.000407
      6.85428     -1.08373      9.93036        -0.004574      0.006056     -0.003223
      4.34882      1.85499      0.91834         0.002403     -0.000792     -0.002206
      5.12490      1.76388      5.23724        -0.003218      0.000384      0.004031
      4.06093      1.47045      8.88727         0.000974      0.001784     -0.001288
      1.30364      2.97938      9.31786         0.004293      0.000526     -0.001542
      1.49785      4.30302      6.95130         0.002818     -0.000451     -0.003353
      2.37358     -0.95130      3.88141        -0.003489     -0.005079      0.000909
      2.82969     -0.61524      7.65516         0.000435      0.001628      0.003314
      7.04482      5.67637      4.55902         0.003256      0.001517      0.002266
      6.99331      4.47191      2.13527        -0.004717      0.001571      0.007814
      4.01228      4.52966      8.71529         0.000149      0.000225      0.007632
      4.19983      3.12601      6.44461         0.000744      0.003380      0.005682
      1.11386      1.22889      2.81852        -0.004273     -0.000193      0.001230
      1.41641      1.45030      6.53199         0.001753      0.002221     -0.001087
      2.30700      4.16735      4.14554        -0.004227     -0.002533      0.000385
      2.33995      5.51281      1.81761         0.000062      0.000890     -0.006765
      7.23991      7.35356      2.16037         0.002154     -0.003643     -0.000746
      0.26624     -2.67594      8.69472         0.002210      0.003889      0.001662
      5.02096     -0.93088      9.26298         0.001482     -0.000940      0.003393
      5.26324      0.31567      6.81739         0.000944      0.000390     -0.008953
      6.13293      3.19680      4.28348         0.000040     -0.002143      0.000469
      6.41391      3.44831      8.02362        -0.000056      0.001879     -0.001636
      3.42930      1.41408      4.23484        -0.002211      0.000536      0.005918
      3.46723      0.26817      1.78453         0.001688      0.001444      0.001280
      0.40234      0.20101      8.61757         0.003262      0.002437     -0.001376
      0.53501     -1.01689      6.21534        -0.003700      0.001601      0.000628
      4.65154      5.30009      3.26550         0.001232     -0.003687     -0.000619
      5.24412      5.56924      6.65743         0.000555     -0.000821      0.002303
      6.07568      0.30154      3.99635        -0.004669     -0.001882     -0.000312
      6.16694      1.68372      1.61464         0.000735     -0.002978     -0.003363
      3.52012      3.20129      1.99293        -0.001289     -0.000477     -0.001365
      3.43034      3.20447     10.40729         0.001469     -0.007634     -0.004105
      0.60611      4.01325      8.27755         0.003728      0.002793     -0.002912
      6.26646      4.62134      3.56702         0.002160     -0.007807     -0.017115
      4.91895      4.18894      7.44564         0.008878      0.001899      0.000345
      3.15767      4.52734      2.80754         0.004717     -0.004698     -0.008124
      4.34866      0.08173      8.16714        -0.010659      0.004873      0.005170
      2.65572      0.46000      3.19009        -0.006145      0.001610      0.006887
      1.24320      0.03333      7.25378        -0.002035      0.004318      0.008070
      6.91654      0.64114      2.61488         0.002374     -0.001347     -0.001490
      6.12603     -1.01663      5.45121        -0.001134     -0.001365      0.000149
 -----------------------------------------------------------------------------------
    total drift:                               -0.005868      0.016024      0.002800
```

The levels, in eV, are:

```
on the mesh  k = 0.3333 0.3333 0.0000  highest filled 0.9251  lowest empty 1.9934
on the mesh  k = -0.3333 0.3333 0.0000  highest filled 0.9239  lowest empty 1.9896
```

The gap is 1.9896 − 0.9251 = 1.0645 eV.

The table follows the longest of each kind of bond that the unstrained crystal has, which are the contacts within 1.2 times an atom's nearest distance and under 1 Å longer than the sum of the covalent radii, or else under 1.1 times that sum, counting only a cation's distances to anions. Together, the steps are:

| strain (%) | stress (GPa) | energy (meV/atom) | volume (Å³/atom) | space group | gap on the mesh (eV) | longest Cr–O (Å) | longest Cu–O (Å) | longest Li–O (Å) | longest Na–O (Å) |
| --- | --- | --- | --- | --- | --- | --- | --- | --- | --- |
| 0.00 | 0.170 | 0.00 | 12.864 | P1 | 0.969 | 1.767 | 2.040 | 2.180 | 2.310 |
| 4.00 | 2.160 | 3.38 | 13.101 | P1 | 0.982 | 1.768 | 2.051 | 2.161 | 2.300 |
| 8.18 | 4.179 | 13.45 | 13.354 | P1 | 0.999 | 1.769 | 2.070 | 2.263 | 2.297 |
| 12.54 | 3.784 | 28.04 | 13.951 | P1 | 1.065 | 1.778 | 2.094 | 3.405 | 2.561 |

In the relaxed steps the other five stresses stay within 0.078 GPa of the unstrained cell's. The first step's rise in stress over its strain is 49.7 GPa, where the elastic tensor, calculated separately, gives 51.4 for a very small one. The work of a step is the mean of stress times volume at its two ends, times its logarithmic strain, summed over the components. Up to step 2 that comes to 13.4 meV per atom, against a rise in energy of 13.5.

The highest stress is 4.18 GPa, at step 2, so the peak lies at a strain between 4.0 and 12.5%. The curve doesn't bend steadily downwards before it, so the steps set no upper limit, and the strength is at least that. At step 3 the bond that has stretched most in proportion, which need not be the longest, is Li–O, from 2.02 Å at rest to 3.41.

### The shear on (0 0 −1) along [1 0 0]

In Cartesian axes the plane's normal is (0.00, 0.00, -1.00), and the side that it faces slides along (1.00, 0.00, 0.00). Each step adds a strain of 5.3% to the last cell.

Step 1:

```
point 1
DAV:  17    -0.416304957028E+03   -0.79349E-06   -0.20131E-06  2688   0.236E-02
   1 F= -.41630496E+03 E0= -.41630496E+03  d E =-.157511E-20
  in kB      -2.22069    -3.08699   -34.23861    -0.62186     0.00881    48.20846
  largest force 1972.0 meV/Å
point 2
DAV:  15    -0.416655998308E+03    0.67271E-06   -0.77098E-06  4192   0.335E-02
   1 F= -.41665600E+03 E0= -.41665600E+03  d E =-.318893E-54
  in kB      -8.36745    -8.87190    -8.55449     0.11594    -0.14461     9.84720
  largest force 178.9 meV/Å
point 3
DAV:  14    -0.416664984621E+03    0.11479E-05   -0.87039E-06  4024   0.635E-02
   1 F= -.41666498E+03 E0= -.41666498E+03  d E =-.108592E-57
  in kB     -10.60592   -11.28371    -8.40042    -0.32968    -0.06535     9.58487
  largest force 158.6 meV/Å
point 4
DAV:  13    -0.416675948573E+03   -0.42940E-06   -0.16677E-05  4880   0.374E-02
   1 F= -.41667595E+03 E0= -.41667595E+03  d E =-.889533E-56
  in kB     -11.14944   -11.13761   -11.33875    -0.02274    -0.25292    10.44513
  largest force 84.2 meV/Å
point 5
DAV:  12    -0.416678174746E+03    0.10847E-05   -0.46096E-06  2912   0.335E-02
   1 F= -.41667817E+03 E0= -.41667817E+03  d E =-.503990E-55
  in kB     -10.04347    -9.77020   -10.71403    -0.09314    -0.00140     9.69180
  largest force 56.8 meV/Å
point 6
DAV:  11    -0.416681041155E+03   -0.17106E-05   -0.11616E-05  4080   0.709E-02
   1 F= -.41668104E+03 E0= -.41668104E+03  d E =-.203253E-57
  in kB      -9.80412   -10.07929    -9.62516    -0.01359    -0.00606     9.11309
  largest force 29.1 meV/Å
point 7
DAV:  11    -0.416681270970E+03    0.42347E-06   -0.54574E-06  3128   0.541E-02
   1 F= -.41668127E+03 E0= -.41668127E+03  d E =-.129417E-56
  in kB      -9.91790   -10.30898   -10.03527    -0.12033    -0.09450     9.21557
  largest force 50.9 meV/Å
point 8
DAV:  12    -0.416681291474E+03   -0.94467E-06   -0.25637E-06  2448   0.271E-02
   1 F= -.41668129E+03 E0= -.41668129E+03  d E =-.229281E-56
  in kB      -9.68794    -9.83660    -9.84167    -0.03968    -0.03074     9.38502
  largest force 10.7 meV/Å
point 9
DAV:   8    -0.416681590018E+03    0.18585E-05   -0.18998E-05  5176   0.742E-02
   1 F= -.41668159E+03 E0= -.41668159E+03  d E =-.286454E-56
  in kB      -9.73596    -9.74376    -9.91277    -0.05936    -0.07248     9.36807
  largest force 16.0 meV/Å
point 10
DAV:   9    -0.416681894586E+03   -0.73508E-06   -0.39626E-06  3400   0.510E-02
   1 F= -.41668189E+03 E0= -.41668189E+03  d E =-.121427E-55
  in kB     -10.21899   -10.26535   -10.38951    -0.05545    -0.06156     9.26426
  largest force 12.2 meV/Å
```

The last point's cell, positions and forces are:

```
  volume of cell :      559.58
      direct lattice vectors                 reciprocal lattice vectors
     7.348075309  0.002840210  0.006256539     0.136080415  0.001029554  0.010859272
    -0.063706630  8.314940804  0.009995621    -0.000091952  0.120200507  0.053427914
    -0.699636145 -4.068996989  9.153102301    -0.000092916 -0.000131968  0.109186807

 POSITION                                       TOTAL-FORCE (eV/Angst)
 -----------------------------------------------------------------------------------
      1.87581      2.73011      4.83217         0.000187      0.001588     -0.000278
      0.23203      5.64808      0.09111         0.009800      0.002373      0.003924
      1.07714      5.62782      4.40398        -0.000298      0.000840     -0.001460
      6.31015     -1.40352      9.00330        -0.000527      0.003960     -0.001199
      4.05946      1.51220      0.14695        -0.003405     -0.001695      0.002318
      4.75759      1.52645      4.42486         0.001082      0.001343      0.001710
      4.21193      1.25496      8.01291        -0.003395     -0.010308     -0.005641
      0.83508      2.99283      8.20311         0.002400     -0.000307      0.000919
      1.05946      4.36767      5.93997        -0.004253     -0.002575      0.004505
      2.21697     -1.28588      3.46914         0.002803      0.004145     -0.002735
      2.29785     -0.40478      6.93722         0.006361      0.004401      0.000087
      6.59331      5.47188      3.59635        -0.002103      0.000455      0.000158
      6.72730      4.09309      1.27842        -0.000434      0.000861      0.000838
      3.51376      4.42859      7.81632         0.000095     -0.001600     -0.000122
      3.65869      2.92367      5.63416        -0.003965      0.000913     -0.000036
      0.74307      0.69570      2.28120         0.007413     -0.001645      0.001298
      0.66166      1.36725      5.63911        -0.001886      0.008553     -0.006597
      1.95451      4.01354      3.33348        -0.002671     -0.001298     -0.000601
      1.94441      5.27330      1.00235        -0.003988      0.004343     -0.001603
      6.51024      7.08292      1.02397        -0.005027     -0.002440     -0.005724
      0.12033     -2.80341      8.12512         0.000779     -0.004272     -0.002257
      4.57611     -1.32365      8.04633        -0.002942      0.008131     -0.001342
      4.77532      0.00529      5.74827        -0.004681      0.000662      0.006015
      5.69208      2.97918      3.45627        -0.002817      0.000358     -0.001076
      5.94520      3.58862      6.86442         0.001745      0.000050     -0.003110
      2.94453      1.23464      3.74687         0.000584     -0.007821     -0.001384
      3.24620      0.03023      1.41495        -0.002673     -0.000078      0.005419
     -0.23361      0.17102      7.82860         0.001753     -0.003062     -0.007484
      0.08167     -1.20567      5.56714        -0.004341      0.000641      0.003358
      4.30747      5.01166      2.20851         0.000270     -0.000768     -0.003289
      4.46174      5.46478      5.53195        -0.001038      0.002729     -0.002063
      5.65644     -0.13341      3.26148        -0.001920      0.000815     -0.002753
      5.81852      1.29196      1.01675        -0.006056      0.002797     -0.001096
      2.98819      2.87169      1.15361         0.000202     -0.005818     -0.002164
      3.61911      6.66614      0.05189         0.005810     -0.005549      0.000759
      0.18874      4.15057      7.29502        -0.002273      0.005512     -0.000308
      5.88389      4.33927      2.63893         0.007750     -0.000819     -0.002135
      4.34093      4.13387      6.45966         0.004492     -0.000469      0.004313
      2.75021      4.24667      1.93774         0.001950      0.001497      0.003654
      3.99211     -0.09232      7.18651         0.002831      0.000913      0.001941
      2.33153      0.13621      2.73922        -0.007721      0.000308     -0.002775
      0.66038      0.00952      6.48597         0.003367     -0.003380      0.011127
      6.50192      0.11997      1.87873         0.005750     -0.003037      0.006286
      5.62999     -1.49737      4.67640         0.000991     -0.001247      0.000603
 -----------------------------------------------------------------------------------
    total drift:                                0.032616     -0.003288     -0.018134
```

The levels, in eV, are:

```
on the mesh  k = -0.3333 0.3333 0.0000  highest filled 1.5927  lowest empty 2.5812
on the mesh  k = 0.3333 0.3333 0.5000  highest filled 1.5762  lowest empty 2.5723
```

The gap is 2.5723 − 1.5927 = 0.9796 eV.

Step 2:

```
point 1
DAV:  17    -0.416049464121E+03   -0.35857E-06   -0.22939E-06  2528   0.207E-02
   1 F= -.41604946E+03 E0= -.41604946E+03  d E =-.335352E-26
  in kB      -3.94429    -3.10258   -34.23625    -0.64169    -0.02055    58.48810
  largest force 1969.0 meV/Å
point 2
DAV:  16    -0.416420400161E+03   -0.17346E-05   -0.19459E-06  2920   0.338E-02
   1 F= -.41642040E+03 E0= -.41642040E+03  d E =-.373931E-62
  in kB      -9.24712    -9.28103    -8.03633     0.87012     0.01319    18.52111
  largest force 150.0 meV/Å
point 3
DAV:  15    -0.416450061283E+03   -0.18246E-05   -0.62563E-06  3584   0.431E-02
   1 F= -.41645006E+03 E0= -.41645006E+03  d E =-.166246E-48
  in kB     -11.68163   -13.05018    -9.71425     0.24050    -0.34590    16.29456
  largest force 170.8 meV/Å
point 4
DAV:  15    -0.416468164613E+03   -0.14477E-05   -0.29808E-06  3176   0.366E-02
   1 F= -.41646816E+03 E0= -.41646816E+03  d E =-.148324E-47
  in kB     -12.84137   -13.27390   -14.36482     0.16243    -0.60678    14.74669
  largest force 247.7 meV/Å
point 5
DAV:  14    -0.416483651783E+03   -0.18425E-05   -0.32442E-06  3192   0.484E-02
   1 F= -.41648365E+03 E0= -.41648365E+03  d E =-.652452E-52
  in kB      -9.33444    -8.91058   -11.95233     0.29672     0.26665    13.08542
  largest force 216.9 meV/Å
point 6
DAV:  14    -0.416504858682E+03   -0.15197E-05   -0.49066E-06  3392   0.543E-02
   1 F= -.41650486E+03 E0= -.41650486E+03  d E =-.618264E-51
  in kB      -8.70507    -8.64527    -9.96034     0.42523     0.19017     9.27593
  largest force 165.8 meV/Å
point 7
DAV:  16    -0.416538597460E+03    0.17839E-05   -0.25536E-06  2808   0.329E-02
   1 F= -.41653860E+03 E0= -.41653860E+03  d E =-.547369E-47
  in kB     -13.42007   -14.62872   -11.21376     1.19205    -0.06508     2.15413
  largest force 492.0 meV/Å
point 8
DAV:  16    -0.416576947021E+03   -0.13247E-05   -0.28432E-06  3056   0.328E-02
   1 F= -.41657695E+03 E0= -.41657695E+03  d E =-.121278E-43
  in kB     -13.87771   -15.21171   -10.13781    -0.97055     0.81986    -3.06456
  largest force 455.5 meV/Å
point 9
DAV:  17    -0.416624298062E+03   -0.13475E-05   -0.19761E-06  2672   0.216E-02
   1 F= -.41662430E+03 E0= -.41662430E+03  d E =-.481111E-47
  in kB     -11.35337   -15.87743   -13.59853    -1.60771    -0.03415    -3.57601
  largest force 256.4 meV/Å
point 10
DAV:  17    -0.416586927127E+03   -0.29342E-06   -0.29484E-06  2720   0.295E-02
   1 F= -.41658693E+03 E0= -.41658693E+03  d E =-.948509E-43
  in kB     -10.57621    -8.77498   -10.95520     0.06832     1.11031     0.99276
  largest force 605.3 meV/Å
point 11
DAV:  18    -0.416653469494E+03    0.10308E-05   -0.19296E-06  2432   0.174E-02
   1 F= -.41665347E+03 E0= -.41665347E+03  d E =-.303792E-48
  in kB     -10.70814   -12.92546   -11.85039    -0.30166    -0.10675    -3.07256
  largest force 215.4 meV/Å
point 12
DAV:  15    -0.416663258736E+03   -0.15640E-05   -0.21176E-06  2456   0.206E-02
   1 F= -.41666326E+03 E0= -.41666326E+03  d E =-.611071E-43
  in kB      -8.90576    -9.21148    -9.55928     0.23294     1.54945    -2.65657
  largest force 349.6 meV/Å
point 13
DAV:  17    -0.416668994634E+03   -0.10853E-05   -0.91265E-07  2312   0.172E-02
   1 F= -.41666899E+03 E0= -.41666899E+03  d E =-.347218E-36
  in kB     -13.31037   -12.44836   -15.19291     0.03464     2.77798    -3.56429
  largest force 444.8 meV/Å
point 14
DAV:  16    -0.416666942592E+03   -0.65278E-06   -0.20539E-06  2312   0.245E-02
   1 F= -.41666694E+03 E0= -.41666694E+03  d E =-.156015E-41
  in kB      -8.75676    -8.76093    -6.88486     0.21930    -1.61336    -3.39638
  largest force 260.9 meV/Å
point 15
DAV:  16    -0.416679464260E+03    0.91723E-06   -0.16439E-06  2264   0.229E-02
   1 F= -.41667946E+03 E0= -.41667946E+03  d E =-.123601E-37
  in kB     -10.83373   -11.24684   -10.62893     0.19140     0.41230    -4.06881
  largest force 144.7 meV/Å
point 16
DAV:  14    -0.416683117435E+03   -0.17354E-05   -0.22589E-06  2264   0.267E-02
   1 F= -.41668312E+03 E0= -.41668312E+03  d E =-.188810E-37
  in kB      -8.94058    -9.06269    -9.65644     0.52463     0.52229    -3.49703
  largest force 115.0 meV/Å
point 17
DAV:  15    -0.416683982903E+03   -0.71480E-06   -0.24262E-06  2312   0.199E-02
   1 F= -.41668398E+03 E0= -.41668398E+03  d E =-.902057E-35
  in kB     -10.39093   -10.86277   -11.01557    -0.38483     0.23608    -3.76417
  largest force 120.8 meV/Å
point 18
DAV:  16    -0.416680878896E+03   -0.81182E-06   -0.25384E-06  2272   0.252E-02
   1 F= -.41668088E+03 E0= -.41668088E+03  d E =-.168465E-34
  in kB      -9.73617   -10.63709    -9.10790    -0.46530    -0.86576    -4.26674
  largest force 152.8 meV/Å
point 19
DAV:  12    -0.416684012149E+03    0.20350E-05   -0.10320E-05  4072   0.732E-02
   1 F= -.41668401E+03 E0= -.41668401E+03  d E =-.853912E-35
  in kB     -10.06757   -10.57159   -10.72785    -0.39608     0.25392    -3.76495
  largest force 123.3 meV/Å
```

The last point's cell, positions and forces are:

```
  volume of cell :      538.72
      direct lattice vectors                 reciprocal lattice vectors
     7.168122345  0.214047966  0.006144086     0.139584359 -0.003126975  0.018157747
     0.176440377  8.220284370  0.059275491    -0.003668829  0.121348541  0.052767455
    -1.275903512 -4.003802224  9.118773745    -0.000070201 -0.000786705  0.109308625

 POSITION                                       TOTAL-FORCE (eV/Angst)
 -----------------------------------------------------------------------------------
      1.72377      2.78286      4.84363         0.005617     -0.004131     -0.009465
      5.87024      1.77132      9.14667         0.001356      0.001965      0.005408
      0.94691      5.67421      4.40934        -0.004869     -0.011715     -0.014105
      0.41575      2.62607      0.07443         0.007494      0.002275     -0.008528
      2.01646     -2.43501      9.08145        -0.000822      0.013068     -0.010057
      4.38338      1.66789      4.40919         0.012290     -0.003767      0.000404
      3.98278      1.24671      8.12794        -0.003078     -0.013961      0.001546
      0.89366      2.83991      8.00307         0.053441     -0.025569      0.028190
      0.73961      4.27098      5.82118         0.024534     -0.001848      0.000577
      1.64147     -0.97009      3.47952         0.001991      0.026286     -0.019019
      2.11041     -0.64326      7.24961         0.044027      0.035735     -0.023132
      6.31271      5.62696      3.56048         0.010567      0.009245     -0.002355
      6.65418      4.13552      1.36055        -0.000434      0.004988     -0.004398
      3.12652      4.61426      7.75853        -0.048245     -0.000120      0.044594
      3.50832      2.99215      5.70761        -0.002254      0.006663      0.006738
      0.37061      0.99185      1.98960        -0.018043     -0.000629     -0.019910
      0.77652      1.21875      5.68316        -0.017099     -0.103099      0.065400
      1.90219      4.19461      3.40339         0.026457      0.009027     -0.039173
      1.67838      5.57301      1.17314        -0.009476      0.021773     -0.009632
      6.20295      7.31870      1.02845        -0.005604     -0.010989     -0.028424
      0.13106     -2.82488      8.16222        -0.006225      0.005590      0.007267
      4.64547     -1.26826      7.96198        -0.026370      0.040071     -0.043275
      4.32525      0.12877      5.73853        -0.033782     -0.022663      0.073580
      5.48791      3.11099      3.52366        -0.000246     -0.012673      0.017299
      5.64345      3.77412      7.22040        -0.038652     -0.027715      0.021598
      2.61919      1.47556      3.53196        -0.024816     -0.023029     -0.001245
      2.81510      0.02864      1.34429        -0.024475      0.003901      0.027351
     -0.38746      0.26586      7.85683         0.023186     -0.000684     -0.026956
     -0.13967     -1.24289      5.68875         0.015666      0.029413      0.024205
      4.14262      4.97543      1.96743        -0.022829     -0.015084      0.025495
      4.29939      5.52509      5.53589        -0.003969      0.013500     -0.007541
      5.33779      0.14211      3.32499         0.003308      0.000885      0.000924
      5.03333      1.53546      1.09535         0.007905     -0.022460      0.019756
      2.36187      3.04714      1.02937         0.008174      0.002985      0.010791
      4.00696      6.66043      0.21046         0.014988      0.015025      0.005217
      0.14548      4.05848      7.31452         0.003271      0.035133     -0.034585
      5.69121      4.41806      2.62933        -0.042367      0.018280     -0.011865
      4.10317      4.25527      6.53225         0.005595     -0.011302     -0.047419
      2.47923      4.40390      1.90363         0.021458     -0.023258      0.033041
      3.79352     -0.10649      7.27522         0.003182     -0.043112     -0.029334
      1.89206      0.35439      2.61988         0.050716     -0.003917      0.013748
      0.56006     -0.07683      6.59243         0.012506      0.062820     -0.025685
      5.94887      0.46234      1.83536        -0.017174      0.019490     -0.014049
      5.22850     -1.30131      4.66311        -0.006900      0.003610     -0.002976
 -----------------------------------------------------------------------------------
    total drift:                               -0.014307     -0.003974     -0.025144
```

The levels, in eV, are:

```
on the mesh  k = -0.3333 0.3333 0.5000  highest filled 2.0206  lowest empty 2.9045
```

The gap is 2.9045 − 2.0206 = 0.8839 eV.

The table follows the longest of each kind of bond that the unstrained crystal has, which are the contacts within 1.2 times an atom's nearest distance and under 1 Å longer than the sum of the covalent radii, or else under 1.1 times that sum, counting only a cation's distances to anions. Together, the steps are:

| strain (%) | stress (GPa) | energy (meV/atom) | volume (Å³/atom) | space group | gap on the mesh (eV) | longest Cr–O (Å) | longest Cu–O (Å) | longest Li–O (Å) | longest Na–O (Å) |
| --- | --- | --- | --- | --- | --- | --- | --- | --- | --- |
| 0.00 | 0.018 | 0.00 | 12.864 | P1 | 0.969 | 1.767 | 2.040 | 2.180 | 2.310 |
| 5.31 | 0.926 | 1.77 | 12.718 | P1 | 0.980 | 1.767 | 2.034 | 2.217 | 2.377 |
| 10.33 | -0.377 | 1.72 | 12.244 | P1 | 0.884 | 1.777 | 2.093 | 3.086 | 2.744 |

At step 2 the atoms were still moving when the relaxation stopped, with a force of 123 meV/Å, so that row is no relaxed state. In the relaxed steps the other five stresses stay within 0.047 GPa of the unstrained cell's. The first step's rise in stress over its strain is 17.1 GPa, where the elastic tensor, calculated separately, gives 17.5 for a very small one. The work of a step is the mean of stress times volume at its two ends, times its logarithmic strain, summed over the components. Up to step 1 that comes to 1.8 meV per atom, against a rise in energy of 1.8.

The stress was at its highest in the last relaxed step, and the next step did not settle, so that stress, 0.93 GPa at a strain of 5.3%, is only a lower bound on this path's strength.

### All the loads

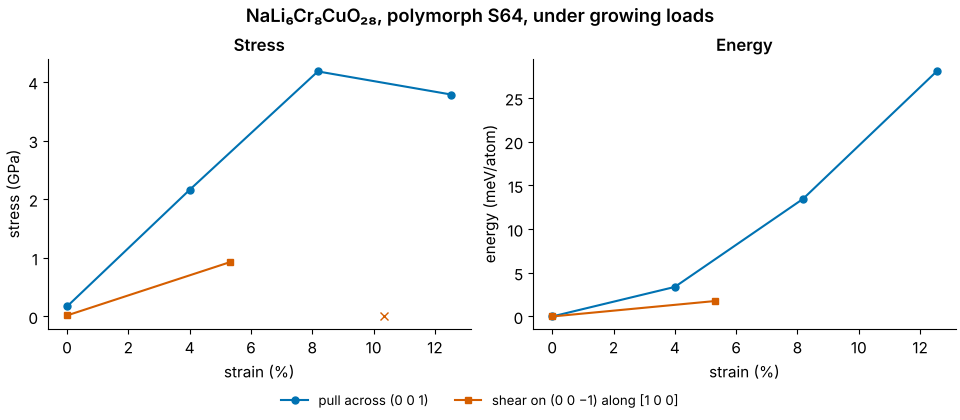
The stress (left) and the energy (right) of polymorph S64 along each load, with the other strains and the atoms relaxed at every step. A curve's peak, which lies near its highest point, is its ideal strength. A curve that ends without a peak gives only a lower bound on its strength. A cross at zero stress marks the strain of a further step, which isn't drawn since its atoms didn't settle.

In the shear on (0 0 −1) along [1 0 0], the atoms were still moving when the last step stopped, with a force of 123 meV/Å. By then the volume had changed by -3.7% in that step and one Li–O contact had come from 3.74 Å at rest to a bond's 2.13, so the structure may have been changing into another. These strengths are for a perfect crystal at 0 K, with its symmetry kept, and along these loads alone. The weakest direction may be another, and vibrations and flaws would lower them all. Their ranges come from the steps' size alone, and leave out the k-mesh and the functional's error.
